# Simulated properties of BaMgZnCd2O5, polymorph F1 (part 3 of 3)

The nominal charges in BaMgZnCd2O5 are Ba +2, Mg +2, Zn +2, Cd +2 and O -2. A structure search gave the polymorphs and their orderings their names. “The learned potential” is the interatomic potential of that search. PET-MAD and PET-OMat are open learned potentials, and are named wherever they're used. These logs supplement a report on the compound, whose other calculations supply the inputs that aren't derived here.

F1-1, one ordering of polymorph F1, as relaxed in r²SCAN+rVV10 with no U, in fractional coordinates:
Cmc21; a 3.470, b 34.663, c 4.486, α 90.0, β 90.0, γ 90.0
Ba 4a 0.000 0.618 0.245
Mg 4a 0.500 0.558 0.750
Zn 4a 0.000 0.526 0.252
Cd 4a 0.000 0.821 0.243
Cd 4a 0.500 0.774 0.743
O 4a 0.500 0.776 0.243
O 4a 0.000 0.819 0.743
O 4a 0.500 0.555 0.233
O 4a 0.500 0.615 0.740
O 4a 0.500 0.969 0.231
Ba has 8 O at 2.79–2.85 Å; Mg has 5 O at 1.97–2.32 Å; Zn has 5 O at 1.96–2.34 Å; Cd has 5 or 6 O at 2.21–2.45 Å.
By those neighbours, the Ba polyhedra share corners, edges and faces with one another and form sheets; the Mg polyhedra share corners with one another and form sheets; the Zn polyhedra share corners and edges with one another and form sheets; the Cd polyhedra share corners and edges with one another and form sheets. All the bonds between cations and anions together form a three-dimensional network.

A calculation below may use another cell or other axes, or relax the structure again.

## Native point defects in polymorph F1 of BaMgZnCd₂O₅

### The set-up

The host is state F1-1, which belongs to polymorph F1. Its space group is Cmc2_1, with 20 atoms in its smallest cell. Only one of the polymorph's orderings was used, and it stands for orderings with 78% of the weight at 300 K.

Each defect is put in a supercell of 120 atoms, whose edges are 9.62, 10.41 and 17.42 Å and whose angles are 84.3°, 87.9° and 68.9°. A defect lies 9.62 Å from its nearest image. The supercell's vectors are the rows (−1, −2, 0), (−3, 0, 0) and (0, 0, −1) in the small cell's. The cell is held at the perfect crystal's size and shape, as suits a dilute defect, and all the atoms move, with no symmetry imposed.

The energies are from VASP in r²SCAN+rVV10, with plane waves to 420 eV and lighter PAW datasets than the crystal's own relaxation had, as is usual for supercells. The supercell has one k-point, (0.272, 0.270, −0.458), chosen so that the waves of the shortest lattice vectors are small there, which is meant to average a defect level's dispersion. A second point, (0.188, 0.395, 0.083), is used to measure the error of that choice. VASP's output for the small cell, with these settings, ended as follows.

```
       N       E                     dE             d eps       ncg     rms          rms(c)
DAV:   1    -0.253535737820E+03   -0.25354E+03   -0.43994E+00  5304   0.116E+01    0.356E+00
DAV:   2    -0.253435204778E+03    0.10053E+00   -0.55728E-01  5961   0.627E+00    0.155E+00
DAV:   3    -0.253435006764E+03    0.19801E-03   -0.76702E-02  5706   0.141E+00    0.721E-01
DAV:   4    -0.253434576561E+03    0.43020E-03   -0.14314E-02  6033   0.613E-01    0.336E-01
DAV:   5    -0.253434265119E+03    0.31144E-03   -0.31381E-03  5733   0.283E-01    0.115E-01
DAV:   6    -0.253434285417E+03   -0.20298E-04   -0.56919E-04  6138   0.155E-01    0.461E-02
DAV:   7    -0.253434288705E+03   -0.32876E-05   -0.19209E-04  5355   0.570E-02    0.299E-02
DAV:   8    -0.253434286220E+03    0.24850E-05   -0.24477E-05  4140   0.338E-02
   1 F= -.25343429E+03 E0= -.25343429E+03  d E =-.141656E-29

  free  energy   TOTEN  =      -253.43428622 eV
  energy  without entropy=     -253.43428622  energy(sigma->0) =     -253.43428622
```

The perfect supercell's runs took 13 min of wall time on 16 CPU cores. VASP's last iterations for it, and its energy in eV, were these.

```
       N       E                     dE             d eps       ncg     rms          rms(c)
...
DAV:   2    -0.152028434097E+04    0.39380E-01   -0.29840E-01  1064   0.138E+00    0.955E-01
DAV:   3    -0.152025485324E+04    0.29488E-01   -0.49642E-02  1072   0.585E-01    0.455E-01
DAV:   4    -0.152025140007E+04    0.34532E-02   -0.61558E-02  1168   0.501E-01    0.224E-01
DAV:   5    -0.152025165217E+04   -0.25210E-03   -0.13336E-02  1024   0.270E-01    0.171E-01
DAV:   6    -0.152025154250E+04    0.10967E-03   -0.48248E-03  1072   0.167E-01    0.761E-02
DAV:   7    -0.152025151646E+04    0.26041E-04   -0.64786E-04   728   0.699E-02
   1 F= -.15202515E+04 E0= -.15202515E+04  d E =-.497767E-11

  free  energy   TOTEN  =     -1520.25151646 eV
  energy  without entropy=    -1520.25151646  energy(sigma->0) =    -1520.25151646
```

With the second sampling of k, which measures the error of the first, it gave this.

```
   1 F= -.15208688E+04 E0= -.15208688E+04  d E =-.195062E-13
```

Its levels round the gap, in eV, were these.

```
 k-point     1 :       0.2720    0.2700   -0.4580
  band No.  band energies     occupation
    463       1.6164      2.00000
    464       1.6317      2.00000
    465       1.7352      2.00000
    466       1.7475      2.00000
    467       1.8043      2.00000
    468       1.8485      2.00000
    469       3.4580      0.00000
    470       4.5258      0.00000
    471       5.0078      0.00000
    472       5.0757      0.00000
    473       5.5025      0.00000
    474       5.5838      0.00000
```

It printed this electrostatic potential at each atom, as an electron's energy in eV. Its atoms are O 1 to 60, Mg 61 to 72, Zn 73 to 84, Cd 85 to 108 and Ba 109 to 120.

```
       1 -75.7662       2 -75.2890       3 -75.2864       4 -75.7639       5 -75.0916
       6 -74.4474       7 -75.3023       8 -75.3002       9 -74.4494      10 -75.0943
      11 -75.7662      12 -75.2889      13 -75.2863      14 -75.7638      15 -75.0913
      16 -74.4473      17 -75.3022      18 -75.2998      19 -74.4494      20 -75.0939
      21 -75.7662      22 -75.2889      23 -75.2865      24 -75.7638      25 -75.0916
      26 -74.4474      27 -75.3020      28 -75.2994      29 -74.4493      30 -75.0936
      31 -75.7662      32 -75.2889      33 -75.2863      34 -75.7638      35 -75.0915
      36 -74.4472      37 -75.3025      38 -75.2997      39 -74.4495      40 -75.0942
      41 -75.7662      42 -75.2890      43 -75.2863      44 -75.7638      45 -75.0909
      46 -74.4471      47 -75.3019      48 -75.2994      49 -74.4495      50 -75.0941
      51 -75.7662      52 -75.2890      53 -75.2865      54 -75.7639      55 -75.0915
      56 -74.4473      57 -75.3028      58 -75.3003      59 -74.4496      60 -75.0942
      61 -39.7619      62 -39.7629      63 -39.7618      64 -39.7629      65 -39.7618
      66 -39.7627      67 -39.7615      68 -39.7631      69 -39.7614      70 -39.7630
      71 -39.7617      72 -39.7631      73 -40.3317      74 -40.3333      75 -40.3314
      76 -40.3327      77 -40.3312      78 -40.3325      79 -40.3318      80 -40.3328
      81 -40.3312      82 -40.3325      83 -40.3321      84 -40.3331      85 -43.3920
      86 -43.1183      87 -43.1179      88 -43.3912      89 -43.3920      90 -43.1183
      91 -43.1179      92 -43.3911      93 -43.3920      94 -43.1183      95 -43.1179
      96 -43.3912      97 -43.3921      98 -43.1183      99 -43.1179     100 -43.3910
     101 -43.3921     102 -43.1183     103 -43.1179     104 -43.3910     105 -43.3921
     106 -43.1183     107 -43.1180     108 -43.3912     109 -40.7482     110 -40.7492
     111 -40.7481     112 -40.7492     113 -40.7480     114 -40.7492     115 -40.7482
     116 -40.7492     117 -40.7481     118 -40.7491     119 -40.7483     120 -40.7492
```

With these settings the largest force in the small cell was 0.116 eV/Å, so its atoms were relaxed again, which left 0.010 eV/Å on a 7×5×2 mesh. All the work on the small cell took 2 min of wall time on 60 CPU cores. The perfect supercell's energy is −1520.2515 eV, or −12.6688 eV per atom, against −253.4343/20 = −12.6717 from the small cell on that mesh. Defects are compared with the perfect supercell, and the second sampling shows how much of that difference cancels.

A defect's formation energy is

E_f = E_defect − E_perfect + E_corr − Σ n_i μ_i + q (E_v + E_F),

where n_i atoms of element i are added from a reservoir at the chemical potential μ_i, q is the defect's charge, E_v is the top of the valence band, E_F is the Fermi level above it, and E_corr removes what the charge owes to the cell's finite size. The sections that follow find each term.

### The band edges and the screening

These are the small cell's levels, in eV, at the k-points that hold the valence band's top and the conduction band's bottom.

```
 k-point     1 :      -0.5000   -0.5000   -0.5000
  band No.  band energies     occupation
     74       1.3629      2.00000
     75       1.7845      2.00000
     76       1.7845      2.00000
     77       1.8967      2.00000
     78       1.8967      2.00000
     79       5.4147      0.00000
     80       5.4147      0.00000

 k-point     2 :       0.0000    0.0000    0.0000
  band No.  band energies     occupation
     76       1.5231      2.00000
     77       1.5300      2.00000
     78       1.5469      2.00000
     79       2.9403      0.00000
     80       4.3959      0.00000
     81       5.0586      0.00000
     82       5.8388      0.00000
```

In the small cell the valence band's top is at 1.897 eV and the conduction band's bottom at 2.940 eV, from the cell's mean electrostatic potential. That is a gap of 1.04 eV, against 1.06 eV with the fuller PAW datasets and cutoff of the crystal's own relaxation.

A semilocal gap is too narrow, and it's mostly the edges that are wrong, while a localised level stays nearly put against the mean potential. So the edges were also calculated in HSE06, at the same geometry, and both functionals were given the same 4×4×1 mesh. Together the two took 7 min of wall time on 60 CPU cores.

r²SCAN+rVV10 gave these levels at the two edges.

```
 k-point     9 :       0.5000    0.5000    0.0000
  band No.  band energies     occupation
     74       1.3680      2.00000
     75       1.7817      2.00000
     76       1.7817      2.00000
     77       1.9002      2.00000
     78       1.9002      2.00000
     79       5.4153      0.00000
     80       5.4153      0.00000

 k-point     1 :       0.0000    0.0000    0.0000
  band No.  band energies     occupation
     76       1.5285      2.00000
     77       1.5343      2.00000
     78       1.5506      2.00000
     79       2.9423      0.00000
     80       4.3977      0.00000
     81       5.0579      0.00000
     82       5.8379      0.00000
```

HSE06 gave these levels at the two edges.

```
 k-point     9 :       0.5000    0.5000    0.0000
  band No.  band energies     occupation
     74       0.5739      2.00000
     75       0.9390      2.00000
     76       0.9390      2.00000
     77       1.2072      2.00000
     78       1.2072      2.00000
     79       5.6499      0.00000
     80       5.6499      0.00000

 k-point     1 :       0.0000    0.0000    0.0000
  band No.  band energies     occupation
     76       0.7549      2.00000
     77       0.7674      2.00000
     78       0.7853      2.00000
     79       3.0754      0.00000
     80       4.6555      0.00000
     81       5.3180      0.00000
     82       6.1475      0.00000
```

| Edge on that mesh | r²SCAN+rVV10 (eV) | HSE06 (eV) | Shift (eV) |
|---|---|---|---|
| Valence top | 1.900 | 1.207 | −0.693 |
| Conduction bottom | 2.942 | 3.075 | +0.133 |

With those shifts E_v = 1.897 + (−0.693) = 1.204 eV, and the gap is 2.940 + (0.133) − (1.204) = 1.87 eV. All Fermi levels and transition levels below are measured from this E_v. The defects' own energies stay those of r²SCAN+rVV10. Spin–orbit coupling is left out.

A charged defect is screened by both the electrons and the relaxed ions, so its correction needs the static permittivity.

The tensor is the one that DFT gave for this polymorph's dielectric response, and its principal values are 12.2, 19.7 and 366.8. Values above 200 are cut to that, beyond which they change nothing.

| Static permittivity | x | y | z |
|---|---|---|---|
| x | 19.65 | 0.00 | 0.00 |
| y | 0.00 | 12.20 | 0.00 |
| z | 0.00 | 0.00 | 200.00 |

### The chemical potentials

The potentials must add up to the crystal's energy, and mustn't be so high that another phase would grow instead. From the competing phases that the structure search had relaxed in its learned potential, those that bound this region were picked, with the pure elements, and calculated with the supercells' settings. Each takes the form that that potential puts lowest at 0 K, or a nearly equal one, so molecular elements are solids or lone molecules with no thermal energy. A phase whose cell had already been relaxed in DFT, for the crystal's stability, keeps that cell, and only its atoms move.

VASP's last line for each phase is this, with the cell that it's for.

```
Ba1             1 F= -.26196286E+02 E0= -.26193293E+02  d E =-.598479E-02
Ba1O2           1 F= -.43996353E+02 E0= -.43996353E+02  d E =-.611384E-14
Cd1O1           1 F= -.28055230E+02 E0= -.28055229E+02  d E =-.118809E-05
O1Mg1           1 F= -.15905813E+02 E0= -.15905813E+02  d E =-.845604E-21
Zn2O2           1 F= -.35275505E+02 E0= -.35275505E+02  d E =-.483123E-12
Ba4Cd4O8        1 F= -.26270597E+03 E0= -.26270597E+03  d E =-.620641E-38
Ba8Zn4O12       1 F= -.37187420E+03 E0= -.37187420E+03  d E =-.117462E-25
O4Zn2Ba2        1 F= -.11067829E+03 E0= -.11067829E+03  d E =-.151703E-35
Mg2             1 F= -.80578699E+01 E0= -.80561266E+01  d E =-.348668E-02
Zn2             1 F= -.17124987E+02 E0= -.17124525E+02  d E =-.922904E-03
Cd2             1 F= -.39438721E+02 E0= -.39436471E+02  d E =-.450003E-02
O2              1 F= -.11352063E+02 E0= -.11352063E+02  d E =-.307837E-23  mag=     2.0000
```

A phase's energy is its E0 over its atoms, and its formation energy is that less the pure elements' in the same proportions. For the crystal that is −12.6717 − (0.1000 × (−26.1933) + 0.1000 × (−4.0281) + 0.1000 × (−8.5623) + 0.2000 × (−19.7182) + 0.5000 × (−5.6760)) = −2.012 eV per atom.

| Phase | Space group | Energy (eV/atom) | Formation energy (eV/atom) | In the learned potential | Source | Wall time |
|---|---|---|---|---|---|---|
| Ba | Im-3m | −26.1933 | 0.000 | 0.000 | DFT | 1 min on 16 CPU cores, with the cell's relaxation |
| BaO₂ | I4/mmm | −14.6655 | −2.150 | −2.172 | DFT | 2 min on 16 CPU cores, with the cell's relaxation |
| CdO | Fm-3m | −14.0276 | −1.330 | −1.279 | DFT | 55 s on 16 CPU cores, with the cell's relaxation |
| MgO | Fm-3m | −7.9529 | −3.101 | −3.095 | DFT | 18 s on 16 CPU cores, with the cell held |
| ZnO | P6_3mc | −8.8189 | −1.700 | −1.772 | DFT | 9 min on 16 CPU cores, with the cell's relaxation |
| BaCdO₂ | Pnma | −16.4191 | −2.103 | −2.108 | DFT | 5 min on 60 CPU cores, with the cell's relaxation |
| Ba₂ZnO₃ | C2/c | −15.4948 | −2.499 | −2.544 | DFT | 5 min on 60 CPU cores, with the cell's relaxation |
| BaZnO₂ | Cmcm | −13.8348 | −2.308 | −2.355 | DFT | 3 min on 16 CPU cores, with the cell held |
| Mg | P6_3/mmc | −4.0281 | 0.000 | 0.000 | DFT | 2 min on 16 CPU cores, with the cell's relaxation |
| Zn | P6_3/mmc | −8.5623 | 0.000 | 0.000 | DFT | 2 min on 16 CPU cores, with the cell's relaxation |
| Cd | P6_3/mmc | −19.7182 | 0.000 | 0.000 | DFT | 2 min on 16 CPU cores, with the cell's relaxation |
| O | a lone molecule | −5.6760 | 0.000 | 0.000 | DFT | 9 min on 16 CPU cores, with the cell held |
| BaMgZnCd₂O₅ | Cmc2_1 | −12.6717 | −2.012 |  | DFT |  |

With these settings the crystal lies 64 meV per atom above a mixture of CdO, MgO and BaZnO₂, so no chemical potentials make it stable. A choice has to be made, and the one made here is to raise every other phase by those 64 meV per atom. The crystal then just touches that mixture, and the potentials can move only as far as the mixture's own can. This describes a metastable crystal that is kept from splitting, and a potential can exceed its pure element's by that much.

Writing Δμ for a potential less the pure element's, the crystal requires 0.1000 Δμ(Ba) + 0.1000 Δμ(Mg) + 0.1000 Δμ(Zn) + 0.2000 Δμ(Cd) + 0.5000 Δμ(O) = −2.012 eV. The region's corners are these, in eV.

| Δμ(Ba) | Δμ(Mg) | Δμ(Zn) | Δμ(Cd) | Δμ(O) | Phases that it touches |
|---|---|---|---|---|---|
| −5.15 | −5.52 | −2.72 | −1.98 | −0.55 | BaO₂, CdO, MgO, ZnO, BaZnO₂ |
| −5.00 | −5.45 | −2.72 | −1.91 | −0.63 | BaO₂, CdO, MgO, BaCdO₂, Ba₂ZnO₃, BaZnO₂ |
| −3.04 | −3.48 | −0.75 | 0.06 | −2.60 | CdO, MgO, Ba₂ZnO₃, BaZnO₂, Cd |
| −3.11 | −3.48 | −0.67 | 0.06 | −2.60 | CdO, MgO, ZnO, BaZnO₂, Cd |

Two conditions are followed in full, each the mean of the corners at one extreme. O-rich, where the crystal touches BaO₂, CdO, MgO, ZnO and BaZnO₂, has Δμ = −5.15 eV for Ba, −5.52 eV for Mg, −2.72 eV for Zn, −1.98 eV for Cd and −0.55 eV for O. O-poor, where the crystal touches CdO, MgO, BaZnO₂ and Cd, has Δμ = −3.07 eV for Ba, −3.48 eV for Mg, −0.71 eV for Zn, 0.06 eV for Cd and −2.60 eV for O.

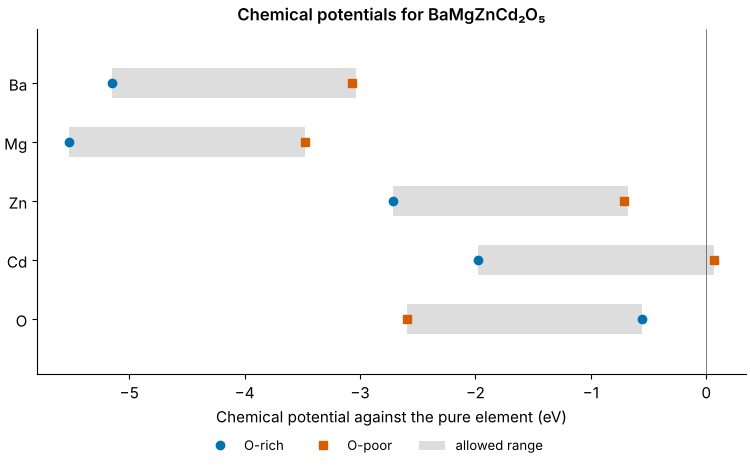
The range over which each element's chemical potential can vary, and its values under the two conditions that are used. The ranges aren't independent, since the potentials must add up to the crystal's own energy.

### Choosing each defect's site

The small cell has 10 distinct sites, and the widest corners of the atoms' Voronoi cells give 8 distinct voids. Its vectors are (3.470, 0.000, 0.000), (0.000, 0.000, 4.486) and (1.735, −17.332, 0.000) Å.

| Site | Fractional coordinates | In the small cell | Nearest atom (Å) |
|---|---|---|---|
| Ba1 | 0.618 0.245 0.764 | 2 |  |
| Mg1 | 0.058 0.750 0.884 | 2 |  |
| Zn1 | 0.526 0.252 0.949 | 2 |  |
| Cd1 | 0.821 0.243 0.358 | 2 |  |
| Cd2 | 0.274 0.743 0.452 | 2 |  |
| O1 | 0.276 0.243 0.448 | 2 |  |
| O2 | 0.819 0.743 0.362 | 2 |  |
| O3 | 0.055 0.233 0.890 | 2 |  |
| O4 | 0.115 0.740 0.769 | 2 |  |
| O5 | 0.469 0.231 0.062 | 2 |  |
| void 1 | 0.990 0.011 0.004 | 2 | 2.21 |
| void 2 | 0.353 0.334 0.294 | 2 | 2.1 |
| void 3 | 0.331 0.496 0.339 | 2 | 2.1 |
| void 4 | 0.330 0.991 0.339 | 2 | 2.1 |
| void 5 | 0.412 0.354 0.176 | 2 | 2.04 |
| void 6 | 0.412 0.134 0.176 | 2 | 2.03 |
| void 7 | 0.808 0.994 0.455 | 2 | 1.97 |
| void 8 | 0.192 0.992 0.545 | 2 | 1.97 |

Every vacancy, interstitial and antisite was first relaxed, shaken and neutral, in the potential PET-MAD, with the far atoms held, and the lowest site of each kind went on to DFT. Cations and anions were put on one another's sites only where their electronegativities are close. Such a potential knows no charge states, so a charged defect may prefer another site. The table gives the energy that it returned for each, in eV, with a star where the relaxation hadn't ended. The perfect supercell's was −661.092.

| Defect | Sites | Chosen |
|---|---|---|
| Ba vacancy | Ba1 −652.312 | Ba1 |
| Ba interstitial | void 1 −660.770; void 2 −660.327; void 3 −660.383; void 4 −660.371; void 5 −659.872; void 6 −659.854; void 7 −660.862*; void 8 −660.897* | void 8 |
| Ba-on-Mg antisite | Mg1 −658.896 | Mg1 |
| Ba-on-Zn antisite | Zn1 −661.656 | Zn1 |
| Ba-on-Cd antisite | Cd1 −663.775; Cd2 −663.855 | Cd2 |
| Mg vacancy | Mg1 −652.025 | Mg1 |
| Mg interstitial | void 1 −663.506; void 2 −662.337; void 3 −662.317; void 4 −662.280; void 5 −662.188; void 6 −662.215; void 7 −661.921; void 8 −661.898 | void 1 |
| Mg-on-Ba antisite | Ba1 −658.726 | Ba1 |
| Mg-on-Zn antisite | Zn1 −663.860 | Zn1 |
| Mg-on-Cd antisite | Cd1 −664.734; Cd2 −664.830 | Cd2 |
| Zn vacancy | Zn1 −655.423 | Zn1 |
| Zn interstitial | void 1 −660.854; void 2 −660.474; void 3 −659.649; void 4 −659.808*; void 5 −660.425; void 6 −660.430; void 7 −660.020; void 8 −659.998 | void 1 |
| Zn-on-Ba antisite | Ba1 −655.977 | Ba1 |
| Zn-on-Mg antisite | Mg1 −658.321 | Mg1 |
| Zn-on-Cd antisite | Cd1 −661.987; Cd2 −661.839 | Cd1 |
| Cd vacancy | Cd1 −656.863; Cd2 −656.602 | Cd1 |
| Cd interstitial | void 1 −659.001; void 2 −658.575; void 3 −658.569; void 4 −658.533; void 5 −658.502; void 6 −658.510; void 7 −657.729; void 8 −657.704 | void 1 |
| Cd-on-Ba antisite | Ba1 −655.695 | Ba1 |
| Cd-on-Mg antisite | Mg1 −656.844 | Mg1 |
| Cd-on-Zn antisite | Zn1 −659.611 | Zn1 |
| O vacancy | O1 −652.099; O2 −651.980; O3 −651.399; O4 −651.507; O5 −650.509 | O1 |
| O interstitial | void 1 −664.231*; void 2 −666.250; void 3 −664.952; void 4 −664.952; void 5 −665.045; void 6 −666.243; void 7 −664.907*; void 8 −665.199 | void 2 |

Together these 65 relaxations took 4 min of wall time on 60 CPU cores.

### How a charged supercell is read

A charged supercell has a neutralising background, and its charge meets its own images. The correction is that of Kumagai and Oba: the energy of a point charge's lattice in the permittivity above is taken away, and so is q times the constant by which the potential at the far atoms differs from that point charge's. The scatter about that constant, to which strain, shifted layers and any carrier held far from the defect also add, goes into the error bar. One thing is added to their method. A host atom whose potential misses the far atoms' median by over 1.5 V, and five times their median miss, has usually changed its charge or its bonds. So it and its nearest neighbours aren't counted among the far atoms.

Each defect's orbitals are measured from the perfect supercell's highest filled level, 1.848 eV, after aligning the two cells' mean potentials. Those well inside its gap, which ends at 1.61 eV on this scale, are listed, with the last filled and first empty ones. That highest level isn't E_v, since the supercell's one k-point misses the true band edges. In the same functional those lie at 0.05 and 1.09 eV on this scale. Atoms are numbered as in each supercell.

An orbital spans 1/Σw² atoms, where w are its shares in the atoms' spheres. The perfect supercell's highest filled and lowest empty orbitals span 74.7 and 69.7. A carrier counts as gone to a band if its orbital spans over 40% as many atoms as that band's, and lies no more than 0.35 eV into the gap from it. If the orbital closely resembles the band's own, twice that depth is allowed. An orbital that spans at most 12 atoms, and is centred within 3.2 Å of the defect, always counts as the defect's own. So does one that is mostly on a single ion, or whose band's edge is itself a level of single ions.

### The defects, one by one

Each energy's error bar adds these in quadrature, in this order: its change with the second sampling of k, the charge times the scatter of the far atoms' potentials, and the energy that the optimiser still expected to gain, or that of the last three steps where a large force was left. The sum goes up to the next 0.01 eV, unless it's within 0.003 eV of the one below, and is never under 0.01 eV. In VASP's lines F is the free energy and E0 the energy without smearing, which is the one used, and the count of steps starts again whenever the program did. Each defect's first charges were guessed from its ions' nominal charges or valence electrons, and go up to three steps towards neutral or just past it. The cheaper defects at least got a further charge where the last had a half-filled level or lost a carrier to a band, and some a second start where two charges had relaxed to different structures. A transition level's error bar is found in the same way, from the difference of its two states' changes with k and from their other parts, over the change of charge.

The nominal charges, +2 for Ba, +2 for Mg, +2 for Zn, +2 for Cd and −2 for O, balance the formula and choose the charges and dopants that are tried. They needn't be the ions' real ones.

#### The Ba vacancy, on site Ba1

##### Charge 0

VASP printed this energy after each step of the relaxation, in eV, and then these last iterations.

```
   1 F= -.14856531E+04 E0= -.14856505E+04  d E =-.519335E-02  mag=    -0.0006
   1 F= -.14860996E+04 E0= -.14860973E+04  d E =-.148610E+04  mag=    -0.1419
   2 F= -.14862444E+04 E0= -.14862426E+04  d E =-.148624E+04  mag=    -0.0881
   3 F= -.14862891E+04 E0= -.14862867E+04  d E =-.148629E+04  mag=    -0.1506
   4 F= -.14863017E+04 E0= -.14862994E+04  d E =-.148630E+04  mag=    -0.1460
   5 F= -.14863093E+04 E0= -.14863070E+04  d E =-.148631E+04  mag=    -0.1446
   6 F= -.14863128E+04 E0= -.14863103E+04  d E =-.148631E+04  mag=    -0.1531
   7 F= -.14863151E+04 E0= -.14863127E+04  d E =-.148632E+04  mag=    -0.1465
   8 F= -.14863163E+04 E0= -.14863138E+04  d E =-.148632E+04  mag=    -0.1545
   9 F= -.14863171E+04 E0= -.14863146E+04  d E =-.148632E+04  mag=    -0.1640
  10 F= -.14863176E+04 E0= -.14863152E+04  d E =-.148632E+04  mag=    -0.1521
  11 F= -.14863181E+04 E0= -.14863158E+04  d E =-.148632E+04  mag=    -0.1491
  12 F= -.14863182E+04 E0= -.14863159E+04  d E =-.148632E+04  mag=    -0.1483
  13 F= -.14863186E+04 E0= -.14863163E+04  d E =-.148632E+04  mag=    -0.1442
   1 F= -.14863187E+04 E0= -.14863164E+04  d E =-.465228E-02  mag=    -0.1304

       N       E                     dE             d eps       ncg     rms          rms(c)
DAV:   1    -0.148634607207E+04   -0.14863E+04   -0.13104E+00  1920   0.210E+00    0.102E+00
DAV:   2    -0.148632821511E+04    0.17857E-01   -0.11205E-01  2384   0.124E+00    0.901E-01
DAV:   3    -0.148632344762E+04    0.47675E-02   -0.34878E-02  2368   0.672E-01    0.531E-01
DAV:   4    -0.148631935203E+04    0.40956E-02   -0.14487E-02  2272   0.382E-01    0.226E-01
DAV:   5    -0.148631878602E+04    0.56601E-03   -0.93962E-03  2208   0.197E-01    0.215E-01
DAV:   6    -0.148631874903E+04    0.36991E-04   -0.22368E-03  1816   0.105E-01
   1 F= -.14863187E+04 E0= -.14863164E+04  d E =-.465228E-02  mag=    -0.1304

  free  energy   TOTEN  =     -1486.31874903 eV
  energy  without entropy=    -1486.31409675  energy(sigma->0) =    -1486.31642289
```

It started from PET-MAD's structure, with the bonds round one or two ions bent to hold the extra charge, slightly shaken. In 15 steps F fell by 0.67 eV, E0 ended at −1486.3164 eV, and the largest force ended at 0.036 eV/Å. The cell's moment is −0.13 μB. The relaxation and the second sampling of k took 60 min of wall time on 16 CPU cores.

Its atoms are O 1 to 60, Mg 61 to 72, Zn 73 to 84, Cd 85 to 108 and Ba 109 to 119. These are the relaxed atoms nearest to the defect, and any others that moved far or hold much spin, with the moments that VASP found in their spheres.

| Atom | From the defect (Å) | Offset x, y, z (Å) | Moved (Å) | Moment (μB) |
|---|---|---|---|---|
| O55 | 2.87 | −1.79 −2.25 −0.03 | 0.07 | 0.03 |
| O25 | 2.87 | 1.79 −2.25 −0.02 | 0.08 | 0.03 |
| O23 | 2.91 | 1.79 2.29 0.00 | 0.12 | −0.05 |
| O53 | 2.91 | −1.80 2.29 −0.02 | 0.12 | −0.05 |
| O56 | 2.98 | −1.86 −0.10 2.33 | 0.16 | −0.03 |
| O16 | 3.00 | 1.86 −0.10 −2.35 | 0.15 | −0.03 |
| O26 | 3.03 | 1.88 −0.10 2.37 | 0.21 | −0.04 |
| O6 | 3.04 | −1.88 −0.10 −2.39 | 0.19 | −0.03 |
| Zn83 | 3.07 | 0.00 −3.07 0.02 | 0.13 | 0.02 |
| Ba117 | 3.29 | −3.29 0.02 0.00 | 0.18 | 0.00 |
| Ba113 | 3.30 | 3.30 0.02 0.00 | 0.17 | 0.00 |
| Mg63 | 3.42 | 1.72 −2.04 −2.13 | 0.11 | 0.00 |
| Mg61 | 3.43 | −1.73 −2.04 −2.15 | 0.08 | 0.00 |
| Cd108 | 3.44 | −1.68 2.06 2.19 | 0.09 | −0.01 |

VASP's levels round the last filled one were these, in eV.

```
 spin component 1
 k-point     1 :       0.2720    0.2700   -0.4580
  band No.  band energies     occupation
    458       1.4769      1.00000
    459       1.5016      1.00000
    460       1.5296      1.00000
    461       1.5432      1.00000
    462       1.5813      0.99988
    463       1.6120      0.93336
    464       1.7270      0.00000
    465       3.3103      0.00000
    466       4.4326      0.00000
    467       4.8677      0.00000
    468       4.9384      0.00000
    469       5.3336      0.00000
 spin component 2
 k-point     1 :       0.2720    0.2700   -0.4580
  band No.  band energies     occupation
    458       1.4440      1.00000
    459       1.4912      1.00000
    460       1.5343      1.00000
    461       1.5464      1.00000
    462       1.5605      1.00000
    463       1.6035      0.98209
    464       1.6526      0.08467
    465       3.2930      0.00000
    466       4.4261      0.00000
    467       4.8508      0.00000
    468       4.9105      0.00000
    469       5.3325      0.00000
```

The mean potential at the atoms differs from the perfect cell's so that +0.217 eV is added to each, and the perfect cell's highest filled level, 1.848 eV, is taken away. The shares are from VASP's projections on the atoms.

| Spin | Band | Level (eV) | Filling | Atoms spanned | Largest shares |
|---|---|---|---|---|---|
| up | 463 | −0.02 | 0.93 | 34.6 | O56 8%, O16 7%, O53 5% |
| up | 464 | 0.10 | 0.00 | 37 | O3 5%, O23 5%, O43 5% |
| down | 463 | −0.03 | 0.98 | 70.8 | none above 3% |
| down | 464 | 0.02 | 0.08 | 36.1 | O58 6%, O38 5%, O8 5% |

The orbital that holds the hole, or part of it, spans 36.1 atoms and lies near the valence band's edge, so the hole has gone to the band. From this start the defect doesn't localise that carrier, so this isn't counted as a charge state of its own. The carrier is taken as free, which leaves out any weaker binding.

##### Charge −1

VASP printed this energy after each step of the relaxation, in eV, and then these last iterations.

```
   1 F= -.14827332E+04 E0= -.14827332E+04  d E =-.709589E-05  mag=     1.0004
   1 F= -.14844216E+04 E0= -.14844195E+04  d E =-.148442E+04  mag=     0.9969
   2 F= -.14845782E+04 E0= -.14845771E+04  d E =-.148458E+04  mag=     0.9990
   3 F= -.14846211E+04 E0= -.14846200E+04  d E =-.148462E+04  mag=     0.9994
   4 F= -.14846311E+04 E0= -.14846302E+04  d E =-.148463E+04  mag=     1.0022
   5 F= -.14846402E+04 E0= -.14846393E+04  d E =-.148464E+04  mag=     0.9996
   6 F= -.14846419E+04 E0= -.14846410E+04  d E =-.148464E+04  mag=     1.0001
   7 F= -.14846444E+04 E0= -.14846435E+04  d E =-.148464E+04  mag=     1.0002
   8 F= -.14846450E+04 E0= -.14846441E+04  d E =-.148465E+04  mag=     0.9996
   9 F= -.14846457E+04 E0= -.14846448E+04  d E =-.148465E+04  mag=     1.0001
  10 F= -.14846459E+04 E0= -.14846450E+04  d E =-.148465E+04  mag=     1.0003
  11 F= -.14846465E+04 E0= -.14846456E+04  d E =-.148465E+04  mag=     1.0000
  12 F= -.14846467E+04 E0= -.14846458E+04  d E =-.148465E+04  mag=     0.9995
   1 F= -.14846469E+04 E0= -.14846460E+04  d E =-.177382E-02  mag=     1.0000

       N       E                     dE             d eps       ncg     rms          rms(c)
...
DAV:   2    -0.148465612957E+04    0.14192E-01   -0.11968E-01  2392   0.117E+00    0.107E+00
DAV:   3    -0.148465142658E+04    0.47030E-02   -0.35554E-02  2344   0.616E-01    0.391E-01
DAV:   4    -0.148464680582E+04    0.46208E-02   -0.18306E-02  2368   0.330E-01    0.171E-01
DAV:   5    -0.148464709345E+04   -0.28763E-03   -0.83282E-03  2120   0.157E-01    0.233E-01
DAV:   6    -0.148464686406E+04    0.22938E-03   -0.24742E-03  1688   0.113E-01    0.628E-02
DAV:   7    -0.148464688565E+04   -0.21586E-04   -0.62547E-04  1280   0.587E-02
   1 F= -.14846469E+04 E0= -.14846460E+04  d E =-.177382E-02  mag=     1.0000

  free  energy   TOTEN  =     -1484.64688565 eV
  energy  without entropy=    -1484.64511183  energy(sigma->0) =    -1484.64599874
```

It started from the perfect crystal's positions, with the bonds round one or two ions bent to hold the extra charge, slightly shaken. In 14 steps F fell by 1.91 eV, E0 ended at −1484.6460 eV, and the largest force ended at 0.024 eV/Å. The cell's moment is 1.00 μB. The relaxation and the second sampling of k took 35 min of wall time on 16 CPU cores.

Its atoms are O 1 to 60, Mg 61 to 72, Zn 73 to 84, Cd 85 to 108 and Ba 109 to 119. These are the relaxed atoms nearest to the defect, and any others that moved far or hold much spin, with the moments that VASP found in their spheres.

| Atom | From the defect (Å) | Offset x, y, z (Å) | Moved (Å) | Moment (μB) |
|---|---|---|---|---|
| O55 | 2.87 | −1.79 −2.25 −0.03 | 0.07 | 0.01 |
| O25 | 2.87 | 1.79 −2.25 −0.02 | 0.08 | 0.01 |
| O53 | 2.91 | −1.80 2.29 −0.02 | 0.12 | 0.04 |
| O23 | 2.91 | 1.80 2.29 0.00 | 0.12 | 0.04 |
| O56 | 2.98 | −1.86 −0.10 2.32 | 0.16 | 0.03 |
| O16 | 3.00 | 1.86 −0.11 −2.34 | 0.15 | 0.03 |
| O26 | 3.03 | 1.89 −0.10 2.37 | 0.21 | 0.04 |
| O6 | 3.04 | −1.88 −0.11 −2.40 | 0.19 | 0.03 |
| Zn83 | 3.07 | 0.00 −3.07 0.03 | 0.14 | 0.01 |
| Ba117 | 3.29 | −3.29 0.01 0.00 | 0.18 | 0.00 |
| Ba113 | 3.30 | 3.30 0.01 0.00 | 0.17 | 0.00 |
| Mg63 | 3.42 | 1.72 −2.05 −2.12 | 0.11 | 0.00 |
| Cd108 | 3.44 | −1.68 2.05 2.19 | 0.09 | 0.01 |
| Mg61 | 3.44 | −1.73 −2.05 −2.15 | 0.08 | 0.00 |

VASP's levels round the last filled one were these, in eV.

```
 spin component 1
 k-point     1 :       0.2720    0.2700   -0.4580
  band No.  band energies     occupation
    459       1.5136      1.00000
    460       1.5383      1.00000
    461       1.5718      1.00000
    462       1.5891      1.00000
    463       1.6126      1.00000
    464       1.6527      0.99999
    465       3.2737      0.00000
    466       4.4080      0.00000
    467       4.8300      0.00000
    468       4.8897      0.00000
    469       5.3005      0.00000
    470       5.4445      0.00000
 spin component 2
 k-point     1 :       0.2720    0.2700   -0.4580
  band No.  band energies     occupation
    458       1.5159      1.00000
    459       1.5475      1.00000
    460       1.5727      1.00000
    461       1.6206      1.00000
    462       1.6401      1.00000
    463       1.6856      0.97282
    464       1.7400      0.02719
    465       3.2891      0.00000
    466       4.4171      0.00000
    467       4.8431      0.00000
    468       4.9144      0.00000
    469       5.3024      0.00000
```

The mean potential at the atoms differs from the perfect cell's so that +0.188 eV is added to each, and the perfect cell's highest filled level, 1.848 eV, is taken away. The shares are from VASP's projections on the atoms.

| Spin | Band | Level (eV) | Filling | Atoms spanned | Largest shares |
|---|---|---|---|---|---|
| up | 464 | −0.01 | 1.00 | 40.9 | O58 5%, O38 5%, O8 5% |
| up | 465 | 1.61 | 0.00 | 66.6 | none above 3% |
| down | 463 | 0.03 | 0.97 | 39.8 | O58 6%, O8 5%, O48 5% |
| down | 464 | 0.08 | 0.03 | 50.8 | O43 4%, O23 4%, O26 3% |

The orbital that holds the hole, or part of it, spans 50.8 atoms and lies near the valence band's edge, so the hole has gone to the band. From this start the defect doesn't localise that carrier, so this isn't counted as a charge state of its own. The carrier is taken as free, which leaves out any weaker binding.

##### Charge −2

VASP printed this energy after each step of the relaxation, in eV, and then these last iterations.

```
   1 F= -.14811483E+04 E0= -.14811483E+04  d E =-.580112E-13
   1 F= -.14827356E+04 E0= -.14827356E+04  d E =-.148274E+04
   2 F= -.14828301E+04 E0= -.14828301E+04  d E =-.148283E+04
   3 F= -.14828878E+04 E0= -.14828878E+04  d E =-.148289E+04
   4 F= -.14828923E+04 E0= -.14828923E+04  d E =-.148289E+04
   5 F= -.14828998E+04 E0= -.14828998E+04  d E =-.148290E+04
   6 F= -.14829017E+04 E0= -.14829017E+04  d E =-.148290E+04
   7 F= -.14829031E+04 E0= -.14829031E+04  d E =-.148290E+04
   8 F= -.14829040E+04 E0= -.14829040E+04  d E =-.148290E+04
   9 F= -.14829047E+04 E0= -.14829047E+04  d E =-.148290E+04
  10 F= -.14829049E+04 E0= -.14829049E+04  d E =-.148290E+04
   1 F= -.14829052E+04 E0= -.14829052E+04  d E =-.326840E-28

       N       E                     dE             d eps       ncg     rms          rms(c)
...
DAV:   2    -0.148292064592E+04    0.11647E-01   -0.17976E-01  1128   0.123E+00    0.629E-01
DAV:   3    -0.148290980967E+04    0.10836E-01   -0.12713E-02  1232   0.443E-01    0.414E-01
DAV:   4    -0.148290441023E+04    0.53994E-02   -0.39274E-02  1392   0.719E-01    0.171E-01
DAV:   5    -0.148290567511E+04   -0.12649E-02   -0.18286E-02   980   0.250E-01    0.212E-01
DAV:   6    -0.148290531006E+04    0.36506E-03   -0.87677E-03  1088   0.201E-01    0.868E-02
DAV:   7    -0.148290521035E+04    0.99705E-04   -0.92038E-04   764   0.787E-02
   1 F= -.14829052E+04 E0= -.14829052E+04  d E =-.326840E-28

  free  energy   TOTEN  =     -1482.90521035 eV
  energy  without entropy=    -1482.90521035  energy(sigma->0) =    -1482.90521035
```

At this charge every ion could keep its nominal one. It started from the perfect crystal's positions, slightly shaken. In 12 steps F fell by 1.76 eV, E0 ended at −1482.9052 eV, and the largest force ended at 0.022 eV/Å. Its electrons are even in number, and this run had no unpaired spins. The relaxation and the second sampling of k took 16 min of wall time on 16 CPU cores.

Its atoms are O 1 to 60, Mg 61 to 72, Zn 73 to 84, Cd 85 to 108 and Ba 109 to 119. These are the relaxed atoms nearest to the defect, and any others that moved far.

| Atom | From the defect (Å) | Offset x, y, z (Å) | Moved (Å) |
|---|---|---|---|
| O55 | 2.87 | −1.79 −2.24 −0.04 | 0.07 |
| O25 | 2.87 | 1.79 −2.25 −0.02 | 0.08 |
| O53 | 2.91 | −1.80 2.29 −0.02 | 0.13 |
| O23 | 2.92 | 1.80 2.30 0.00 | 0.13 |
| O56 | 2.98 | −1.86 −0.11 2.33 | 0.16 |
| O16 | 3.00 | 1.86 −0.12 −2.35 | 0.15 |
| O26 | 3.03 | 1.89 −0.11 2.36 | 0.21 |
| O6 | 3.05 | −1.88 −0.12 −2.40 | 0.20 |
| Zn83 | 3.06 | 0.00 −3.06 0.04 | 0.14 |
| Ba117 | 3.29 | −3.29 0.01 0.00 | 0.18 |
| Ba113 | 3.29 | 3.29 0.01 0.00 | 0.18 |
| Mg63 | 3.42 | 1.72 −2.05 −2.13 | 0.10 |
| Cd108 | 3.43 | −1.67 2.05 2.19 | 0.10 |
| Cd92 | 3.44 | 1.68 2.04 −2.20 | 0.10 |

VASP's levels round the last filled one were these, in eV.

```
 k-point     1 :       0.2720    0.2700   -0.4580
  band No.  band energies     occupation
    459       1.5811      2.00000
    460       1.6015      2.00000
    461       1.6622      2.00000
    462       1.6725      2.00000
    463       1.6860      2.00000
    464       1.7412      2.00000
    465       3.3013      0.00000
    466       4.4020      0.00000
    467       4.8533      0.00000
    468       4.9190      0.00000
    469       5.2958      0.00000
    470       5.4817      0.00000
```

The mean potential at the atoms differs from the perfect cell's so that +0.165 eV is added to each, and the perfect cell's highest filled level, 1.848 eV, is taken away. The shares are from VASP's projections on the atoms.

| Band | Level (eV) | Filling | Atoms spanned | Largest shares |
|---|---|---|---|---|
| 464 | 0.06 | 1.00 | 49.6 | O26 4%, O6 4%, O16 4% |
| 465 | 1.62 | 0.00 | 66.7 | none above 3% |

VASP's potentials at the atoms were these, in eV.

```
       1 -75.9747       2 -75.5179       3 -75.3029       4 -75.9573       5 -75.0294
       6 -74.3335       7 -75.5458       8 -75.4509       9 -74.7941      10 -75.4057
      11 -75.9636      12 -75.5317      13 -75.3456      14 -75.8347      15 -75.0804
      16 -74.3195      17 -75.5716      18 -75.4079      19 -74.7916      20 -75.3937
      21 -75.9570      22 -75.5323      23 -75.2953      24 -75.8353      25 -75.0731
      26 -74.3097      27 -75.5689      28 -75.3862      29 -74.8246      30 -75.4149
      31 -75.9645      32 -75.5339      33 -75.3405      34 -75.8321      35 -75.0881
      36 -74.3481      37 -75.5266      38 -75.3945      39 -74.7959      40 -75.4056
      41 -76.0449      42 -75.5353      43 -75.3027      44 -75.8394      45 -75.1761
      46 -74.3444      47 -75.5657      48 -75.4083      49 -74.7998      50 -75.3967
      51 -75.9568      52 -75.5204      53 -75.2959      54 -75.9624      55 -75.0757
      56 -74.3087      57 -75.4635      58 -75.4142      59 -74.7937      60 -75.4003
      61 -39.8457      62 -40.1071      63 -39.8399      64 -40.0982      65 -39.8173
      66 -40.0788      67 -39.8636      68 -40.0979      69 -39.8235      70 -40.1133
      71 -39.8479      72 -40.1141      73 -40.4271      74 -40.6242      75 -40.4420
      76 -40.6438      77 -40.4384      78 -40.6388      79 -40.4173      80 -40.6426
      81 -40.4401      82 -40.6511      83 -40.3247      84 -40.6090      85 -43.6707
      86 -43.3753      87 -43.2618      88 -43.4718      89 -43.6741      90 -43.3728
      91 -43.2639      92 -43.4686      93 -43.6804      94 -43.3769      95 -43.2084
      96 -43.4625      97 -43.6746      98 -43.3798      99 -43.2598     100 -43.4736
     101 -43.6909     102 -43.3790     103 -43.2013     104 -43.4751     105 -43.6446
     106 -43.3738     107 -43.2475     108 -43.4623     109 -40.6380     110 -41.1274
     111 -40.5375     112 -41.1486     113 -40.5748     114 -41.1519     115 -40.6315
     116 -41.1490     117 -40.5757     118 -41.1382     119 -41.1351
```

The point-charge model gives −0.049 eV for the images. Beyond 4.81 Å the 91 far atoms' potentials differ from the model's by +0.132 V, with a scatter of 0.054 V. So E_corr = −0.049 − (−2)(0.132) = +0.216 eV.

E_defect − E_perfect = −1482.9052 − (−1520.2515) = 37.346 eV.

With the second sampling of k the same atoms gave this.

```
   1 F= -.14834830E+04 E0= -.14834830E+04  d E =-.299440E-38
```

There the difference is −1483.4830 − (−1520.8689) = 37.386 eV. The error bar is √(0.040² + 0.107² + 0.000²), which is rounded to 0.12 eV.

Against the pure elements, with E_F = 0, E_f = 37.346 + (0.216) + (−26.193) + (−2)(1.204) = 8.96 ± 0.12 eV. It becomes 8.96 + (−5.15) = 3.81 eV when O-rich and 8.96 + (−3.07) = 5.89 eV when O-poor.

##### Its transition levels

Only charge −2 counts as a state of its own, so no level is found.

#### The Ba interstitial, from void 8

##### Charge +2

VASP printed this energy after each step of the relaxation, in eV, and then these last iterations.

```
   1 F= -.15500421E+04 E0= -.15500421E+04  d E =-.905390E-15
   1 F= -.15506181E+04 E0= -.15506181E+04  d E =-.155062E+04
   2 F= -.15507840E+04 E0= -.15507840E+04  d E =-.155078E+04
   3 F= -.15508339E+04 E0= -.15508339E+04  d E =-.155083E+04
   4 F= -.15508559E+04 E0= -.15508559E+04  d E =-.155086E+04
   5 F= -.15508731E+04 E0= -.15508731E+04  d E =-.155087E+04
   6 F= -.15508846E+04 E0= -.15508846E+04  d E =-.155088E+04
   7 F= -.15508926E+04 E0= -.15508926E+04  d E =-.155089E+04
   8 F= -.15508975E+04 E0= -.15508975E+04  d E =-.155090E+04
   9 F= -.15508992E+04 E0= -.15508992E+04  d E =-.155090E+04
  10 F= -.15509003E+04 E0= -.15509003E+04  d E =-.155090E+04
   1 F= -.15509008E+04 E0= -.15509008E+04  d E =-.485152E-30

       N       E                     dE             d eps       ncg     rms          rms(c)
...
DAV:   6    -0.155090182061E+04    0.19705E-03   -0.52859E-02  1232   0.435E-01    0.238E-01
DAV:   7    -0.155090110294E+04    0.71767E-03   -0.52444E-03  1000   0.183E-01    0.163E-01
DAV:   8    -0.155090077631E+04    0.32662E-03   -0.40547E-03  1032   0.173E-01    0.796E-02
DAV:   9    -0.155090132608E+04   -0.54977E-03   -0.46011E-03   992   0.127E-01    0.183E-01
DAV:  10    -0.155090085279E+04    0.47328E-03   -0.13705E-03   880   0.868E-02    0.890E-02
DAV:  11    -0.155090081332E+04    0.39477E-04   -0.47830E-04   576   0.402E-02
   1 F= -.15509008E+04 E0= -.15509008E+04  d E =-.485152E-30

  free  energy   TOTEN  =     -1550.90081332 eV
  energy  without entropy=    -1550.90081332  energy(sigma->0) =    -1550.90081332
```

At this charge every ion could keep its nominal one. It started from PET-MAD's structure, slightly shaken. In 12 steps F fell by 0.86 eV, E0 ended at −1550.9008 eV, and the largest force ended at 0.041 eV/Å. Its electrons are even in number, and this run had no unpaired spins. The relaxation and the second sampling of k took 36 min of wall time on 16 CPU cores.

Its atoms are O 1 to 60, Mg 61 to 72, Zn 73 to 84, Cd 85 to 108 and Ba 109 to 121. These are the relaxed atoms nearest to the defect, and any others that moved far.

| Atom | From the defect (Å) | Offset x, y, z (Å) | Moved (Å) |
|---|---|---|---|
| Ba121 (the defect's) | 0.00 | 0.00 0.00 0.00 |  |
| O51 | 2.48 | 0.03 0.91 −2.30 | 0.76 |
| O31 | 2.48 | −0.04 0.28 2.47 | 0.11 |
| O44 | 2.60 | −1.88 −1.79 0.13 | 0.25 |
| O54 | 2.60 | 1.92 −1.74 0.16 | 0.23 |
| O42 | 2.62 | −1.80 1.91 0.08 | 0.25 |
| O52 | 2.63 | 1.79 1.92 0.10 | 0.24 |
| Cd108 | 3.26 | 0.02 −3.25 0.17 | 0.09 |
| Cd107 | 3.30 | 1.91 −1.69 −2.09 | 0.23 |
| Cd103 | 3.30 | −1.88 −1.71 −2.11 | 0.25 |
| Cd91 | 3.36 | −1.76 −1.59 2.38 | 0.08 |
| Cd99 | 3.41 | 1.80 −1.57 2.42 | 0.07 |
| Cd97 | 3.42 | 1.73 1.75 2.37 | 0.05 |
| Cd106 | 3.46 | 0.01 3.04 −1.65 | 3.44 |
| Cd101 | 3.50 | −2.16 1.67 −2.19 | 0.47 |
| Cd105 | 3.54 | 2.20 1.68 −2.20 | 0.48 |
| Ba120 | 4.30 | 0.00 4.20 0.89 | 0.78 |
| Ba110 | 6.02 | 0.06 3.88 −4.60 | 0.30 |

These pairs are much closer than any of their kind in the perfect crystal: Cd–Cd at 2.63 Å, Cd–Cd at 2.64 Å, Cd–Ba at 2.79 Å and Mg–Cd at 3.44 Å.

VASP's levels round the last filled one were these, in eV.

```
 k-point     1 :       0.2720    0.2700   -0.4580
  band No.  band energies     occupation
    467       1.7709      2.00000
    468       1.7796      2.00000
    469       1.8147      2.00000
    470       1.8896      2.00000
    471       1.9396      2.00000
    472       2.0370      2.00000
    473       3.4516      0.00000
    474       4.5117      0.00000
    475       4.7940      0.00000
    476       5.1280      0.00000
    477       5.3179      0.00000
    478       5.5248      0.00000
```

The mean potential at the atoms differs from the perfect cell's so that −0.125 eV is added to each, and the perfect cell's highest filled level, 1.848 eV, is taken away. The shares are from VASP's projections on the atoms.

| Band | Level (eV) | Filling | Atoms spanned | Largest shares |
|---|---|---|---|---|
| 472 | 0.06 | 1.00 | 30.7 | O18 6%, O38 6%, O48 6% |
| 473 | 1.48 | 0.00 | 63.8 | Cd93 3%, Cd101 3%, Cd105 3% |

VASP's potentials at the atoms were these, in eV.

```
       1 -75.8033       2 -75.1017       3 -75.0783       4 -75.6921       5 -74.8219
       6 -74.2257       7 -75.1554       8 -75.0612       9 -74.3966      10 -74.9451
      11 -75.7986      12 -75.1593      13 -75.0954      14 -75.6084      15 -74.8312
      16 -74.1176      17 -75.1424      18 -75.0299      19 -74.7073      20 -74.9652
      21 -76.0356      22 -75.3278      23 -75.1805      24 -75.5907      25 -74.7994
      26 -74.2076      27 -75.0922      28 -75.0326      29 -74.3945      30 -74.8394
      31 -75.4785      32 -75.0364      33 -75.3045      34 -75.6966      35 -74.8029
      36 -74.1786      37 -75.2254      38 -75.0348      39 -74.6797      40 -74.9822
      41 -76.0749      42 -75.0646      43 -75.1607      44 -75.6062      45 -74.8065
      46 -74.1981      47 -75.1320      48 -75.0380      49 -75.2076      50 -74.8914
      51 -75.5157      52 -75.1068      53 -75.4692      54 -75.6139      55 -74.8307
      56 -74.3001      57 -75.1701      58 -75.0740      59 -75.2424      60 -74.9075
      61 -39.4331      62 -39.5361      63 -39.3254      64 -39.7072      65 -39.3415
      66 -39.5354      67 -39.3663      68 -39.6886      69 -39.3450      70 -39.5826
      71 -39.3743      72 -39.6154      73 -40.0537      74 -40.1175      75 -40.0206
      76 -40.1269      77 -40.0569      78 -40.0645      79 -40.1024      80 -40.1725
      81 -40.0623      82 -40.0665      83 -40.0776      84 -40.1574      85 -43.3381
      86 -42.9411      87 -42.9912      88 -43.2027      89 -43.4901      90 -43.0314
      91 -43.0434      92 -43.1834      93 -43.5844      94 -43.2058      95 -42.8397
      96 -43.0498      97 -43.4715      98 -42.9074      99 -43.1158     100 -43.2397
     101 -43.8362     102 -43.1990     103 -43.3133     104 -43.0380     105 -43.8239
     106 -44.5682     107 -43.3003     108 -43.3644     109 -40.3862     110 -40.6923
     111 -40.4988     112 -40.4073     113 -40.2717     114 -40.4135     115 -40.4816
     116 -40.5815     117 -40.5087     118 -40.4096     119 -40.4947     120 -40.7300
     121 -39.9015
```

The point-charge model gives −0.049 eV for the images. Beyond 4.81 Å the 93 far atoms' potentials differ from the model's by −0.092 V, with a scatter of 0.200 V. So E_corr = −0.049 − (+2)(−0.092) = +0.136 eV.

E_defect − E_perfect = −1550.9008 − (−1520.2515) = −30.649 eV.

With the second sampling of k the same atoms gave this.

```
   1 F= -.15514571E+04 E0= -.15514571E+04  d E =-.810208E-32
```

There the difference is −1551.4571 − (−1520.8689) = −30.588 eV. The error bar is √(0.061² + 0.400² + 0.001²), which is rounded to 0.41 eV.

Against the pure elements, with E_F = 0, E_f = −30.649 + (0.136) − (−26.193) + (+2)(1.204) = −1.91 ± 0.41 eV. It becomes −1.91 − (−5.15) = 3.24 eV when O-rich and −1.91 − (−3.07) = 1.16 eV when O-poor.

##### Charge +1

VASP printed this energy after each step of the relaxation, in eV, and then these last iterations.

```
   1 F= -.15460623E+04 E0= -.15460618E+04  d E =-.962236E-03  mag=     0.9761
   1 F= -.15471582E+04 E0= -.15471577E+04  d E =-.154716E+04  mag=     0.9770
   2 F= -.15473310E+04 E0= -.15473304E+04  d E =-.154733E+04  mag=     0.9756
   3 F= -.15473803E+04 E0= -.15473798E+04  d E =-.154738E+04  mag=     0.9689
   4 F= -.15474148E+04 E0= -.15474142E+04  d E =-.154741E+04  mag=     0.9690
   5 F= -.15474321E+04 E0= -.15474315E+04  d E =-.154743E+04  mag=     0.9692
   6 F= -.15474424E+04 E0= -.15474418E+04  d E =-.154744E+04  mag=     0.9684
   7 F= -.15474529E+04 E0= -.15474524E+04  d E =-.154745E+04  mag=     0.9715
   8 F= -.15474572E+04 E0= -.15474567E+04  d E =-.154746E+04  mag=     0.9726
   9 F= -.15474601E+04 E0= -.15474595E+04  d E =-.154746E+04  mag=     0.9702
  10 F= -.15474609E+04 E0= -.15474604E+04  d E =-.154746E+04  mag=     0.9733
  11 F= -.15474619E+04 E0= -.15474614E+04  d E =-.154746E+04  mag=     0.9712
  12 F= -.15474622E+04 E0= -.15474617E+04  d E =-.154746E+04  mag=     0.9715
  13 F= -.15474628E+04 E0= -.15474623E+04  d E =-.154746E+04  mag=     0.9721
   1 F= -.15474636E+04 E0= -.15474631E+04  d E =-.997991E-03  mag=     0.9726

       N       E                     dE             d eps       ncg     rms          rms(c)
...
DAV:   3    -0.154746553787E+04    0.62021E-01   -0.12735E-01  2056   0.946E-01    0.841E-01
DAV:   4    -0.154746526068E+04    0.27718E-03   -0.12166E-01  2384   0.715E-01    0.420E-01
DAV:   5    -0.154746405016E+04    0.12105E-02   -0.26796E-02  2264   0.362E-01    0.220E-01
DAV:   6    -0.154746398559E+04    0.64576E-04   -0.49773E-03  2392   0.195E-01    0.125E-01
DAV:   7    -0.154746373010E+04    0.25549E-03   -0.82233E-04  1408   0.942E-02    0.680E-02
DAV:   8    -0.154746357928E+04    0.15082E-03   -0.33219E-04  1104   0.117E-01
   1 F= -.15474636E+04 E0= -.15474631E+04  d E =-.997991E-03  mag=     0.9726

  free  energy   TOTEN  =     -1547.46357928 eV
  energy  without entropy=    -1547.46258128  energy(sigma->0) =    -1547.46308028
```

It started from PET-MAD's structure, with the bonds round one or two ions bent to hold the extra charge, slightly shaken. In 15 steps F fell by 1.40 eV, E0 ended at −1547.4631 eV, and the largest force ended at 0.032 eV/Å. The cell's moment is 0.97 μB. The relaxation and the second sampling of k took 55 min of wall time on 16 CPU cores.

Its atoms are O 1 to 60, Mg 61 to 72, Zn 73 to 84, Cd 85 to 108 and Ba 109 to 121. These are the relaxed atoms nearest to the defect, and any others that moved far or hold much spin, with the moments that VASP found in their spheres.

| Atom | From the defect (Å) | Offset x, y, z (Å) | Moved (Å) | Moment (μB) |
|---|---|---|---|---|
| Ba121 (the defect's) | 0.00 | 0.00 0.00 0.00 |  | 0.00 |
| O51 | 2.48 | 0.02 0.90 −2.31 | 0.75 | 0.01 |
| O31 | 2.48 | −0.04 0.24 2.47 | 0.09 | 0.01 |
| O44 | 2.60 | −1.87 −1.81 0.12 | 0.25 | 0.01 |
| O54 | 2.60 | 1.90 −1.77 0.15 | 0.22 | 0.01 |
| O42 | 2.62 | −1.80 1.90 0.10 | 0.24 | 0.01 |
| O52 | 2.62 | 1.80 1.90 0.10 | 0.23 | 0.01 |
| Cd108 | 3.27 | 0.03 −3.26 0.16 | 0.09 | 0.01 |
| Cd107 | 3.31 | 1.90 −1.70 −2.10 | 0.22 | 0.01 |
| Cd103 | 3.31 | −1.87 −1.73 −2.12 | 0.24 | 0.01 |
| Cd91 | 3.37 | −1.76 −1.61 2.38 | 0.09 | 0.01 |
| Cd97 | 3.40 | 1.74 1.72 2.37 | 0.06 | 0.01 |
| Cd99 | 3.40 | 1.80 −1.59 2.41 | 0.07 | 0.01 |
| Cd89 | 3.47 | −1.78 1.76 2.41 | 0.06 | 0.02 |
| Cd101 | 3.49 | −2.16 1.65 −2.19 | 0.47 | 0.02 |
| Cd106 | 3.50 | 0.01 3.05 −1.72 | 3.49 | 0.01 |
| Cd105 | 3.52 | 2.20 1.65 −2.19 | 0.47 | 0.02 |
| Ba120 | 4.25 | 0.00 4.16 0.86 | 0.75 | 0.00 |
| Ba110 | 6.06 | 0.07 3.88 −4.65 | 0.34 | 0.00 |

These pairs are much closer than any of their kind in the perfect crystal: Cd–Cd at 2.63 Å, Cd–Cd at 2.64 Å, Cd–Ba at 2.81 Å and Mg–Cd at 3.42 Å.

VASP's levels round the last filled one were these, in eV.

```
 spin component 1
 k-point     1 :       0.2720    0.2700   -0.4580
  band No.  band energies     occupation
    468       1.7755      1.00000
    469       1.7938      1.00000
    470       1.8568      1.00000
    471       1.9429      1.00000
    472       1.9898      1.00000
    473       3.4353      0.98618
    474       4.4868      0.00000
    475       4.7557      0.00000
    476       5.1312      0.00000
    477       5.2881      0.00000
    478       5.5205      0.00000
    479       5.5917      0.00000
 spin component 2
 k-point     1 :       0.2720    0.2700   -0.4580
  band No.  band energies     occupation
    467       1.7631      1.00000
    468       1.7872      1.00000
    469       1.8156      1.00000
    470       1.8690      1.00000
    471       1.9488      1.00000
    472       2.0031      1.00000
    473       3.4976      0.01382
    474       4.5199      0.00000
    475       4.8273      0.00000
    476       5.1763      0.00000
    477       5.3401      0.00000
    478       5.5640      0.00000
```

The mean potential at the atoms differs from the perfect cell's so that −0.127 eV is added to each, and the perfect cell's highest filled level, 1.848 eV, is taken away. The shares are from VASP's projections on the atoms.

| Spin | Band | Level (eV) | Filling | Atoms spanned | Largest shares |
|---|---|---|---|---|---|
| up | 473 | 1.46 | 0.99 | 62 | Cd93 3%, Cd101 3%, Cd105 3% |
| up | 474 | 2.51 | 0.00 | 68.9 | Cd106 3%, Cd88 3%, Cd100 3% |
| down | 472 | 0.03 | 1.00 | 40.6 | O13 5%, O23 5%, O16 5% |
| down | 473 | 1.52 | 0.01 | 62.7 | Cd101 3%, Cd93 3%, Cd105 3% |

The orbital that holds the electron, or part of it, spans 62 atoms and lies near the conduction band's edge, so the electron has gone to the band. From this start the defect doesn't localise that carrier, so this isn't counted as a charge state of its own. The carrier is taken as free, which leaves out any weaker binding.

##### Charge 0

VASP printed this energy after each step of the relaxation, in eV, and then these last iterations.

```
   1 F= -.15431134E+04 E0= -.15431134E+04  d E =-.735586E-39
   1 F= -.15437184E+04 E0= -.15437184E+04  d E =-.154372E+04
   2 F= -.15438563E+04 E0= -.15438563E+04  d E =-.154386E+04
   3 F= -.15439061E+04 E0= -.15439061E+04  d E =-.154391E+04
   4 F= -.15439282E+04 E0= -.15439282E+04  d E =-.154393E+04
   5 F= -.15439460E+04 E0= -.15439460E+04  d E =-.154395E+04
   6 F= -.15439579E+04 E0= -.15439579E+04  d E =-.154396E+04
   7 F= -.15439652E+04 E0= -.15439652E+04  d E =-.154397E+04
   8 F= -.15439703E+04 E0= -.15439703E+04  d E =-.154397E+04
   9 F= -.15439724E+04 E0= -.15439724E+04  d E =-.154397E+04
  10 F= -.15439737E+04 E0= -.15439737E+04  d E =-.154397E+04
  11 F= -.15439744E+04 E0= -.15439744E+04  d E =-.154397E+04
  12 F= -.15439751E+04 E0= -.15439751E+04  d E =-.154398E+04
   1 F= -.15439761E+04 E0= -.15439761E+04  d E =-.265933E-12

       N       E                     dE             d eps       ncg     rms          rms(c)
...
DAV:   2    -0.154400844911E+04    0.54516E-01   -0.34291E-01  1056   0.146E+00    0.127E+00
DAV:   3    -0.154397615984E+04    0.32289E-01   -0.72072E-02  1048   0.711E-01    0.585E-01
DAV:   4    -0.154397683337E+04   -0.67353E-03   -0.70152E-02  1240   0.536E-01    0.323E-01
DAV:   5    -0.154397606707E+04    0.76630E-03   -0.13844E-02  1152   0.257E-01    0.185E-01
DAV:   6    -0.154397618028E+04   -0.11321E-03   -0.43932E-03  1120   0.149E-01    0.939E-02
DAV:   7    -0.154397607039E+04    0.10989E-03   -0.43894E-04   544   0.683E-02
   1 F= -.15439761E+04 E0= -.15439761E+04  d E =-.265933E-12

  free  energy   TOTEN  =     -1543.97607039 eV
  energy  without entropy=    -1543.97607039  energy(sigma->0) =    -1543.97607039
```

It started from PET-MAD's structure, slightly shaken. In 14 steps F fell by 0.86 eV, E0 ended at −1543.9761 eV, and the largest force ended at 0.026 eV/Å. Its electrons are even in number, and this run had no unpaired spins. The relaxation and the second sampling of k took 22 min of wall time on 16 CPU cores.

Its atoms are O 1 to 60, Mg 61 to 72, Zn 73 to 84, Cd 85 to 108 and Ba 109 to 121. These are the relaxed atoms nearest to the defect, and any others that moved far.

| Atom | From the defect (Å) | Offset x, y, z (Å) | Moved (Å) |
|---|---|---|---|
| Ba121 (the defect's) | 0.00 | 0.00 0.00 0.00 |  |
| O51 | 2.48 | 0.02 0.86 −2.32 | 0.72 |
| O31 | 2.48 | −0.03 0.20 2.47 | 0.09 |
| O44 | 2.60 | −1.85 −1.83 0.11 | 0.25 |
| O54 | 2.60 | 1.89 −1.79 0.14 | 0.22 |
| O42 | 2.61 | −1.79 1.90 0.10 | 0.24 |
| O52 | 2.61 | 1.78 1.91 0.10 | 0.24 |
| Cd108 | 3.28 | 0.03 −3.27 0.15 | 0.09 |
| Cd107 | 3.31 | 1.89 −1.71 −2.11 | 0.22 |
| Cd103 | 3.31 | −1.86 −1.73 −2.13 | 0.23 |
| Cd91 | 3.36 | −1.75 −1.62 2.37 | 0.09 |
| Cd97 | 3.39 | 1.74 1.70 2.36 | 0.06 |
| Cd99 | 3.40 | 1.79 −1.60 2.40 | 0.07 |
| Cd89 | 3.45 | −1.78 1.74 2.40 | 0.06 |
| Cd101 | 3.48 | −2.16 1.62 −2.19 | 0.47 |
| Cd106 | 3.50 | 0.01 3.03 −1.75 | 3.49 |
| Cd105 | 3.51 | 2.19 1.63 −2.20 | 0.47 |
| Ba120 | 4.23 | −0.01 4.15 0.84 | 0.74 |
| Ba110 | 6.08 | 0.06 3.88 −4.68 | 0.36 |

These pairs are much closer than any of their kind in the perfect crystal: Cd–Cd at 2.62 Å, Cd–Cd at 2.63 Å, Cd–Ba at 2.82 Å and Mg–Cd at 3.44 Å.

VASP's levels round the last filled one were these, in eV.

```
 k-point     1 :       0.2720    0.2700   -0.4580
  band No.  band energies     occupation
    468       1.7578      2.00000
    469       1.8315      2.00000
    470       1.8764      2.00000
    471       1.8864      2.00000
    472       2.0230      2.00000
    473       3.4819      2.00000
    474       4.5016      0.00000
    475       4.7930      0.00000
    476       5.1775      0.00000
    477       5.3244      0.00000
    478       5.5618      0.00000
    479       5.6221      0.00000
```

The mean potential at the atoms differs from the perfect cell's so that −0.128 eV is added to each, and the perfect cell's highest filled level, 1.848 eV, is taken away. The shares are from VASP's projections on the atoms.

| Band | Level (eV) | Filling | Atoms spanned | Largest shares |
|---|---|---|---|---|
| 473 | 1.51 | 1.00 | 61.3 | Cd105 3%, Cd101 3%, Cd93 3% |
| 474 | 2.53 | 0.00 | 70.6 | Cd88 3%, Cd106 3%, Cd100 3% |

The orbital that holds the electron, or part of it, spans 61.3 atoms and lies near the conduction band's edge, so the electron has gone to the band. From this start the defect doesn't localise that carrier, so this isn't counted as a charge state of its own. The carrier is taken as free, which leaves out any weaker binding.

##### Its transition levels

Only charge +2 counts as a state of its own, so no level is found.

#### The Ba-on-Mg antisite, on site Mg1

##### Charge 0

VASP printed this energy after each step of the relaxation, in eV, and then these last iterations.

```
   1 F= -.15393929E+04 E0= -.15393929E+04  d E =-.688579E-16
   1 F= -.15395547E+04 E0= -.15395547E+04  d E =-.153955E+04
   2 F= -.15396175E+04 E0= -.15396175E+04  d E =-.153962E+04
   3 F= -.15396242E+04 E0= -.15396242E+04  d E =-.153962E+04
   4 F= -.15396294E+04 E0= -.15396294E+04  d E =-.153963E+04
   5 F= -.15396306E+04 E0= -.15396306E+04  d E =-.153963E+04
   6 F= -.15396317E+04 E0= -.15396317E+04  d E =-.153963E+04
   7 F= -.15396322E+04 E0= -.15396322E+04  d E =-.153963E+04
   8 F= -.15396326E+04 E0= -.15396326E+04  d E =-.153963E+04
   1 F= -.15396330E+04 E0= -.15396330E+04  d E =-.216029E-24

       N       E                     dE             d eps       ncg     rms          rms(c)
...
DAV:   2    -0.153964917517E+04    0.54202E-02   -0.20304E-01  1152   0.133E+00    0.644E-01
DAV:   3    -0.153963848453E+04    0.10691E-01   -0.10601E-02  1224   0.451E-01    0.447E-01
DAV:   4    -0.153963198433E+04    0.65002E-02   -0.44383E-02  1560   0.832E-01    0.189E-01
DAV:   5    -0.153963373767E+04   -0.17533E-02   -0.23931E-02  1016   0.283E-01    0.252E-01
DAV:   6    -0.153963310638E+04    0.63130E-03   -0.11507E-02  1104   0.246E-01    0.942E-02
DAV:   7    -0.153963302867E+04    0.77708E-04   -0.11752E-03   800   0.888E-02
   1 F= -.15396330E+04 E0= -.15396330E+04  d E =-.216029E-24

  free  energy   TOTEN  =     -1539.63302867 eV
  energy  without entropy=    -1539.63302867  energy(sigma->0) =    -1539.63302867
```

At this charge every ion could keep its nominal one. It started from PET-MAD's structure, slightly shaken. In 10 steps F fell by 0.24 eV, E0 ended at −1539.6330 eV, and the largest force ended at 0.025 eV/Å. Its electrons are even in number, and this run had no unpaired spins. The relaxation and the second sampling of k took 37 min of wall time on 16 CPU cores.

Its atoms are O 1 to 60, Mg 61 to 71, Zn 72 to 83, Cd 84 to 107 and Ba 108 to 120. These are the relaxed atoms nearest to the defect, and any others that moved far.

| Atom | From the defect (Å) | Offset x, y, z (Å) | Moved (Å) |
|---|---|---|---|
| Ba118 (the defect's) | 0.00 | 0.00 0.00 0.00 | 0.08 |
| O48 | 2.40 | −2.10 −1.11 −0.33 | 0.52 |
| O56 | 2.40 | 0.01 2.40 −0.05 | 0.35 |
| O58 | 2.41 | 2.12 −1.11 −0.26 | 0.48 |
| O35 | 2.50 | 0.01 −0.12 2.49 | 0.35 |
| O55 | 2.54 | 0.06 −0.09 −2.54 | 0.22 |
| Zn82 | 3.15 | 1.84 −1.08 −2.32 | 0.12 |
| Zn80 | 3.16 | −1.80 −1.09 −2.35 | 0.14 |
| Zn78 | 3.19 | 1.79 −1.09 2.41 | 0.19 |
| Zn74 | 3.20 | −1.79 −1.09 2.42 | 0.20 |
| Zn81 | 3.43 | −1.77 −2.94 −0.01 | 0.13 |
| Zn83 | 3.45 | 1.80 −2.94 0.01 | 0.14 |
| Mg69 | 3.53 | −3.53 0.09 −0.03 | 0.07 |
| Mg65 | 3.55 | 3.55 0.09 0.04 | 0.09 |

VASP's levels round the last filled one were these, in eV.

```
 k-point     1 :       0.2720    0.2700   -0.4580
  band No.  band energies     occupation
    467       1.7448      2.00000
    468       1.7986      2.00000
    469       1.8123      2.00000
    470       1.8619      2.00000
    471       1.9529      2.00000
    472       1.9676      2.00000
    473       3.5663      0.00000
    474       4.6245      0.00000
    475       5.1003      0.00000
    476       5.1713      0.00000
    477       5.5585      0.00000
    478       5.6491      0.00000
```

The mean potential at the atoms differs from the perfect cell's so that −0.082 eV is added to each, and the perfect cell's highest filled level, 1.848 eV, is taken away. The shares are from VASP's projections on the atoms.

| Band | Level (eV) | Filling | Atoms spanned | Largest shares |
|---|---|---|---|---|
| 472 | 0.04 | 1.00 | 48.3 | O56 6%, O33 5%, O53 5% |
| 473 | 1.64 | 0.00 | 68.5 | none above 3% |

E_defect − E_perfect = −1539.6330 − (−1520.2515) = −19.382 eV.

With the second sampling of k the same atoms gave this.

```
   1 F= -.15402218E+04 E0= -.15402218E+04  d E =-.221594E-11
```

There the difference is −1540.2218 − (−1520.8689) = −19.353 eV. The error bar is √(0.029² + 0.000²), which is rounded to 0.03 eV.

Against the pure elements, with E_F = 0, E_f = −19.382 − (−26.193) + (−4.028) = 2.78 ± 0.03 eV. It becomes 2.78 − (−5.15) + (−5.52) = 2.41 eV when O-rich and 2.78 − (−3.07) + (−3.48) = 2.38 eV when O-poor.

##### Its transition levels

Only charge 0 counts as a state of its own, so no level is found.

#### The Ba-on-Zn antisite, on site Zn1

##### Charge 0

VASP printed this energy after each step of the relaxation, in eV, and then these last iterations.

```
   1 F= -.15372844E+04 E0= -.15372844E+04  d E =-.141852E-27
   1 F= -.15374400E+04 E0= -.15374400E+04  d E =-.153744E+04
   2 F= -.15375641E+04 E0= -.15375641E+04  d E =-.153756E+04
   3 F= -.15375779E+04 E0= -.15375779E+04  d E =-.153758E+04
   4 F= -.15375852E+04 E0= -.15375852E+04  d E =-.153759E+04
   5 F= -.15375886E+04 E0= -.15375886E+04  d E =-.153759E+04
   6 F= -.15375900E+04 E0= -.15375900E+04  d E =-.153759E+04
   7 F= -.15375918E+04 E0= -.15375918E+04  d E =-.153759E+04
   8 F= -.15375929E+04 E0= -.15375929E+04  d E =-.153759E+04
   9 F= -.15375939E+04 E0= -.15375939E+04  d E =-.153759E+04
   1 F= -.15375944E+04 E0= -.15375944E+04  d E =-.355017E-33

       N       E                     dE             d eps       ncg     rms          rms(c)
DAV:   1    -0.153763075473E+04   -0.15376E+04   -0.18350E+00   992   0.265E+00    0.984E-01
DAV:   2    -0.153760927381E+04    0.21481E-01   -0.14812E-01  1184   0.108E+00    0.637E-01
DAV:   3    -0.153759588408E+04    0.13390E-01   -0.27884E-02  1056   0.427E-01    0.301E-01
DAV:   4    -0.153759444316E+04    0.14409E-02   -0.28097E-02  1240   0.407E-01    0.160E-01
DAV:   5    -0.153759453686E+04   -0.93696E-04   -0.63969E-03  1016   0.171E-01    0.130E-01
DAV:   6    -0.153759442707E+04    0.10979E-03   -0.20245E-03  1000   0.123E-01
   1 F= -.15375944E+04 E0= -.15375944E+04  d E =-.355017E-33

  free  energy   TOTEN  =     -1537.59442707 eV
  energy  without entropy=    -1537.59442707  energy(sigma->0) =    -1537.59442707
```

At this charge every ion could keep its nominal one. It started from PET-MAD's structure, slightly shaken. In 11 steps F fell by 0.31 eV, E0 ended at −1537.5944 eV, and the largest force ended at 0.030 eV/Å. Its electrons are even in number, and this run had no unpaired spins. The relaxation and the second sampling of k took 30 min of wall time on 16 CPU cores.

Its atoms are O 1 to 60, Mg 61 to 72, Zn 73 to 83, Cd 84 to 107 and Ba 108 to 120. These are the relaxed atoms nearest to the defect, and any others that moved far.

| Atom | From the defect (Å) | Offset x, y, z (Å) | Moved (Å) |
|---|---|---|---|
| Ba118 (the defect's) | 0.00 | 0.00 0.00 0.00 | 0.37 |
| O57 | 2.45 | 0.06 −2.38 −0.57 | 0.90 |
| O55 | 2.45 | −1.90 1.54 −0.25 | 0.27 |
| O25 | 2.47 | 1.93 1.53 −0.18 | 0.24 |
| O58 | 2.50 | 0.01 0.60 2.43 | 0.34 |
| O8 | 2.55 | 0.04 0.49 −2.50 | 0.13 |
| Zn83 | 2.88 | −0.02 −1.44 2.50 | 0.32 |
| Zn74 | 2.95 | 0.06 −1.55 −2.50 | 0.25 |
| Mg70 | 3.23 | −1.79 −2.69 −0.16 | 0.21 |
| Mg72 | 3.27 | 1.85 −2.70 −0.04 | 0.21 |
| Mg61 | 3.31 | −1.72 1.53 −2.38 | 0.08 |
| Mg65 | 3.32 | 1.78 1.55 2.34 | 0.18 |
| Mg71 | 3.33 | −1.75 1.56 2.37 | 0.21 |
| Mg63 | 3.33 | 1.78 1.52 −2.38 | 0.07 |

VASP's levels round the last filled one were these, in eV.

```
 k-point     1 :       0.2720    0.2700   -0.4580
  band No.  band energies     occupation
    462       1.7124      2.00000
    463       1.8356      2.00000
    464       1.8649      2.00000
    465       1.8741      2.00000
    466       1.9414      2.00000
    467       1.9701      2.00000
    468       3.6038      0.00000
    469       4.6734      0.00000
    470       5.1484      0.00000
    471       5.2151      0.00000
    472       5.6365      0.00000
    473       5.7139      0.00000
```

The mean potential at the atoms differs from the perfect cell's so that −0.095 eV is added to each, and the perfect cell's highest filled level, 1.848 eV, is taken away. The shares are from VASP's projections on the atoms.

| Band | Level (eV) | Filling | Atoms spanned | Largest shares |
|---|---|---|---|---|
| 467 | 0.03 | 1.00 | 55.7 | O57 5%, O10 4%, O2 3% |
| 468 | 1.66 | 0.00 | 69.1 | none above 3% |

E_defect − E_perfect = −1537.5944 − (−1520.2515) = −17.343 eV.

With the second sampling of k the same atoms gave this.

```
   1 F= -.15381539E+04 E0= -.15381539E+04  d E =-.748433E-33
```

There the difference is −1538.1539 − (−1520.8689) = −17.285 eV. The error bar is √(0.058² + 0.001²), which is rounded to 0.06 eV.

Against the pure elements, with E_F = 0, E_f = −17.343 − (−26.193) + (−8.562) = 0.29 ± 0.06 eV. It becomes 0.29 − (−5.15) + (−2.72) = 2.72 eV when O-rich and 0.29 − (−3.07) + (−0.71) = 2.65 eV when O-poor.

##### Its transition levels

Only charge 0 counts as a state of its own, so no level is found.

#### The Ba-on-Cd antisite, on site Cd2

##### Charge 0

VASP printed this energy after each step of the relaxation, in eV, and then these last iterations.

```
   1 F= -.15281725E+04 E0= -.15281725E+04  d E =-.315076E-35
   1 F= -.15282312E+04 E0= -.15282312E+04  d E =-.152823E+04
   2 F= -.15282635E+04 E0= -.15282635E+04  d E =-.152826E+04
   3 F= -.15282655E+04 E0= -.15282655E+04  d E =-.152827E+04
   4 F= -.15282689E+04 E0= -.15282689E+04  d E =-.152827E+04
   5 F= -.15282687E+04 E0= -.15282687E+04  d E =-.152827E+04
   6 F= -.15282694E+04 E0= -.15282694E+04  d E =-.152827E+04
   1 F= -.15282694E+04 E0= -.15282694E+04  d E =-.294260E-29

       N       E                     dE             d eps       ncg     rms          rms(c)
...
DAV:   2    -0.152828669375E+04    0.19073E-01   -0.19855E-01  1072   0.126E+00    0.745E-01
DAV:   3    -0.152827309962E+04    0.13594E-01   -0.18733E-02  1192   0.476E-01    0.460E-01
DAV:   4    -0.152826925601E+04    0.38436E-02   -0.43356E-02  1248   0.576E-01    0.189E-01
DAV:   5    -0.152826971701E+04   -0.46101E-03   -0.13073E-02  1032   0.231E-01    0.189E-01
DAV:   6    -0.152826953036E+04    0.18665E-03   -0.89628E-03  1128   0.190E-01    0.106E-01
DAV:   7    -0.152826943461E+04    0.95757E-04   -0.10663E-03   784   0.911E-02
   1 F= -.15282694E+04 E0= -.15282694E+04  d E =-.294260E-29

  free  energy   TOTEN  =     -1528.26943461 eV
  energy  without entropy=    -1528.26943461  energy(sigma->0) =    -1528.26943461
```

At this charge every ion could keep its nominal one. It started from PET-MAD's structure, slightly shaken. In 8 steps F fell by 0.10 eV, E0 ended at −1528.2694 eV, and the largest force ended at 0.033 eV/Å. Its electrons are even in number, and this run had no unpaired spins. The relaxation and the second sampling of k took 13 min of wall time on 16 CPU cores.

Its atoms are O 1 to 60, Mg 61 to 72, Zn 73 to 84, Cd 85 to 107 and Ba 108 to 120. These are the relaxed atoms nearest to the defect, and any others that moved far.

| Atom | From the defect (Å) | Offset x, y, z (Å) | Moved (Å) |
|---|---|---|---|
| Ba118 (the defect's) | 0.00 | 0.00 0.00 0.00 | 0.09 |
| O31 | 2.45 | −0.01 0.24 2.44 | 0.21 |
| O51 | 2.45 | 0.01 0.24 −2.44 | 0.21 |
| O52 | 2.58 | 1.88 1.77 −0.01 | 0.18 |
| O42 | 2.58 | −1.88 1.77 0.01 | 0.18 |
| O44 | 2.60 | −1.86 −1.82 −0.01 | 0.23 |
| O54 | 2.60 | 1.86 −1.82 0.00 | 0.22 |
| Cd107 | 3.27 | 0.00 −3.27 0.00 | 0.07 |
| Cd91 | 3.30 | −1.79 −1.61 2.26 | 0.07 |
| Cd106 | 3.30 | 1.79 −1.60 −2.26 | 0.07 |
| Cd103 | 3.31 | −1.79 −1.62 −2.26 | 0.08 |
| Cd99 | 3.31 | 1.79 −1.62 2.26 | 0.08 |
| Cd101 | 3.36 | −1.75 1.77 −2.26 | 0.04 |
| Cd97 | 3.36 | 1.75 1.77 2.26 | 0.04 |

VASP's levels round the last filled one were these, in eV.

```
 k-point     1 :       0.2720    0.2700   -0.4580
  band No.  band energies     occupation
    462       1.6730      2.00000
    463       1.7152      2.00000
    464       1.7792      2.00000
    465       1.8302      2.00000
    466       1.8656      2.00000
    467       1.9026      2.00000
    468       3.5875      0.00000
    469       4.6167      0.00000
    470       5.1285      0.00000
    471       5.1985      0.00000
    472       5.5840      0.00000
    473       5.6404      0.00000
```

The mean potential at the atoms differs from the perfect cell's so that −0.066 eV is added to each, and the perfect cell's highest filled level, 1.848 eV, is taken away. The shares are from VASP's projections on the atoms.

| Band | Level (eV) | Filling | Atoms spanned | Largest shares |
|---|---|---|---|---|
| 467 | −0.01 | 1.00 | 73.8 | O32 3% |
| 468 | 1.67 | 0.00 | 67.4 | none above 3% |

E_defect − E_perfect = −1528.2694 − (−1520.2515) = −8.018 eV.

With the second sampling of k the same atoms gave this.

```
   1 F= -.15288403E+04 E0= -.15288403E+04  d E =-.307194E-26
```

There the difference is −1528.8403 − (−1520.8689) = −7.971 eV. The error bar is √(0.046² + 0.000²), which is rounded to 0.05 eV.

Against the pure elements, with E_F = 0, E_f = −8.018 − (−26.193) + (−19.718) = −1.54 ± 0.05 eV. It becomes −1.54 − (−5.15) + (−1.98) = 1.63 eV when O-rich and −1.54 − (−3.07) + (0.06) = 1.59 eV when O-poor.

##### Its transition levels

Only charge 0 counts as a state of its own, so no level is found.

#### The Mg vacancy, on site Mg1

##### Charge 0

VASP printed this energy after each step of the relaxation, in eV, and then these last iterations.

```
   1 F= -.15071282E+04 E0= -.15071217E+04  d E =-.130088E-01  mag=     1.0446
   1 F= -.15078557E+04 E0= -.15078499E+04  d E =-.150786E+04  mag=     0.9070
   2 F= -.15080274E+04 E0= -.15080218E+04  d E =-.150803E+04  mag=     0.8705
   3 F= -.15080718E+04 E0= -.15080662E+04  d E =-.150807E+04  mag=     0.9420
   4 F= -.15080816E+04 E0= -.15080759E+04  d E =-.150808E+04  mag=     0.9350
   5 F= -.15080873E+04 E0= -.15080817E+04  d E =-.150809E+04  mag=     0.9502
   6 F= -.15080906E+04 E0= -.15080850E+04  d E =-.150809E+04  mag=     0.9380
   7 F= -.15080922E+04 E0= -.15080866E+04  d E =-.150809E+04  mag=     0.9351
   8 F= -.15080933E+04 E0= -.15080877E+04  d E =-.150809E+04  mag=     0.9437
   9 F= -.15080939E+04 E0= -.15080882E+04  d E =-.150809E+04  mag=     0.9465
  10 F= -.15080947E+04 E0= -.15080891E+04  d E =-.150809E+04  mag=     0.9494
  11 F= -.15080952E+04 E0= -.15080896E+04  d E =-.150810E+04  mag=     0.9397
  12 F= -.15080955E+04 E0= -.15080899E+04  d E =-.150810E+04  mag=     0.9506
  13 F= -.15080959E+04 E0= -.15080902E+04  d E =-.150810E+04  mag=     0.9517
   1 F= -.15080962E+04 E0= -.15080906E+04  d E =-.112615E-01  mag=     0.9530

       N       E                     dE             d eps       ncg     rms          rms(c)
...
DAV:   3    -0.150809871156E+04    0.39094E-02   -0.12468E-02  2272   0.393E-01    0.579E-01
DAV:   4    -0.150809866858E+04    0.42981E-04   -0.62084E-03  2072   0.151E-01    0.984E-01
DAV:   5    -0.150809657211E+04    0.20965E-02   -0.26604E-03  1928   0.113E-01    0.589E-01
DAV:   6    -0.150809569771E+04    0.87440E-03   -0.54181E-03  1992   0.209E-01    0.165E-01
DAV:   7    -0.150809627815E+04   -0.58045E-03   -0.27579E-03  1888   0.169E-01    0.214E-01
DAV:   8    -0.150809624533E+04    0.32821E-04   -0.78981E-04  1280   0.966E-02
   1 F= -.15080962E+04 E0= -.15080906E+04  d E =-.112615E-01  mag=     0.9530

  free  energy   TOTEN  =     -1508.09624533 eV
  energy  without entropy=    -1508.08498388  energy(sigma->0) =    -1508.09061461
```

It has 2 holes more than the nominal charges would give. It started from PET-MAD's structure, with the bonds round one or two ions bent to hold the extra charge, slightly shaken. In 15 steps F fell by 0.97 eV, E0 ended at −1508.0906 eV, and the largest force ended at 0.023 eV/Å. The cell's moment is 0.92 μB. The relaxation and the second sampling of k took 65 min of wall time on 16 CPU cores.

Its atoms are O 1 to 60, Mg 61 to 71, Zn 72 to 83, Cd 84 to 107 and Ba 108 to 119. These are the relaxed atoms nearest to the defect, and any others that moved far or hold much spin, with the moments that VASP found in their spheres.

| Atom | From the defect (Å) | Offset x, y, z (Å) | Moved (Å) | Moment (μB) |
|---|---|---|---|---|
| O58 | 2.06 | 1.80 −1.00 0.05 | 0.16 | 0.11 |
| O48 | 2.08 | −1.82 −1.01 −0.07 | 0.12 | 0.04 |
| O56 | 2.26 | 0.00 2.26 −0.04 | 0.27 | 0.00 |
| O35 | 2.45 | −0.03 −0.11 2.45 | 0.28 | 0.06 |
| O55 | 2.54 | 0.01 −0.13 −2.53 | 0.22 | 0.03 |
| Zn74 | 2.78 | −1.63 −1.09 1.97 | 0.30 | 0.01 |
| Zn82 | 2.80 | 1.62 −1.09 −2.01 | 0.26 | 0.02 |
| Zn80 | 2.89 | −1.64 −1.10 −2.12 | 0.16 | 0.02 |
| Zn78 | 2.92 | 1.65 −1.09 2.14 | 0.14 | 0.05 |
| Ba114 | 3.38 | 1.68 2.04 2.11 | 0.13 | 0.00 |
| Ba110 | 3.39 | −1.69 2.03 2.12 | 0.12 | 0.00 |
| Zn83 | 3.39 | 1.73 −2.92 0.04 | 0.05 | 0.00 |
| Zn81 | 3.40 | −1.73 −2.93 −0.04 | 0.07 | 0.00 |
| Ba116 | 3.43 | −1.68 2.04 −2.18 | 0.11 | 0.00 |
| O38 | 4.76 | 1.74 −0.94 4.33 | 0.07 | 0.14 |

VASP's levels round the last filled one were these, in eV.

```
 spin component 1
 k-point     1 :       0.2720    0.2700   -0.4580
  band No.  band energies     occupation
    462       1.5207      1.00000
    463       1.5454      1.00000
    464       1.5820      1.00000
    465       1.5905      1.00000
    466       1.6256      1.00000
    467       1.7132      0.99971
    468       1.7633      0.45888
    469       3.3311      0.00000
    470       4.4749      0.00000
    471       4.8788      0.00000
    472       4.9477      0.00000
    473       5.3813      0.00000
 spin component 2
 k-point     1 :       0.2720    0.2700   -0.4580
  band No.  band energies     occupation
    462       1.5784      1.00000
    463       1.6128      1.00000
    464       1.6227      1.00000
    465       1.6568      1.00000
    466       1.7150      0.99954
    467       1.7603      0.54188
    468       1.9148      0.00000
    469       3.3317      0.00000
    470       4.4783      0.00000
    471       4.8784      0.00000
    472       4.9466      0.00000
    473       5.3825      0.00000
```

The mean potential at the atoms differs from the perfect cell's so that +0.120 eV is added to each, and the perfect cell's highest filled level, 1.848 eV, is taken away. The shares are from VASP's projections on the atoms.

| Spin | Band | Level (eV) | Filling | Atoms spanned | Largest shares |
|---|---|---|---|---|---|
| up | 467 | −0.01 | 1.00 | 38.8 | O27 6%, O7 5%, O48 4% |
| up | 468 | 0.04 | 0.46 | 28.2 | O56 11%, O33 7%, O53 7% |
| down | 467 | 0.03 | 0.54 | 24.6 | O56 12%, O53 8%, O33 8% |
| down | 468 | 0.19 | 0.00 | 19.5 | O38 12%, O58 9%, Zn78 7% |

Some of these orbitals are only partly filled, so a further distortion or another spin state could lower the energy.

E_defect − E_perfect = −1508.0906 − (−1520.2515) = 12.161 eV.

With the second sampling of k the same atoms gave this.

```
   1 F= -.15086077E+04 E0= -.15086008E+04  d E =-.137038E-01  mag=     1.0000
```

There the difference is −1508.6009 − (−1520.8689) = 12.268 eV. The error bar is √(0.107² + 0.001²), which is rounded to 0.11 eV.

Against the pure elements, with E_F = 0, E_f = 12.161 + (−4.028) = 8.13 ± 0.11 eV. It becomes 8.13 + (−5.52) = 2.61 eV when O-rich and 8.13 + (−3.48) = 4.66 eV when O-poor.

##### Charge −1

VASP printed this energy after each step of the relaxation, in eV, and then these last iterations.

```
   1 F= -.15040448E+04 E0= -.15040448E+04  d E =-.195006E-07  mag=    -0.9984
   1 F= -.15055898E+04 E0= -.15055894E+04  d E =-.150559E+04  mag=    -0.9975
   2 F= -.15059547E+04 E0= -.15059538E+04  d E =-.150595E+04  mag=    -0.9961
   3 F= -.15060503E+04 E0= -.15060492E+04  d E =-.150605E+04  mag=    -1.0045
   4 F= -.15061115E+04 E0= -.15061101E+04  d E =-.150611E+04  mag=    -0.9989
   5 F= -.15061584E+04 E0= -.15061561E+04  d E =-.150616E+04  mag=    -1.0002
   6 F= -.15061899E+04 E0= -.15061872E+04  d E =-.150619E+04  mag=    -1.0012
   7 F= -.15062147E+04 E0= -.15062117E+04  d E =-.150621E+04  mag=    -1.0010
   8 F= -.15062316E+04 E0= -.15062287E+04  d E =-.150623E+04  mag=    -0.9995
   9 F= -.15062433E+04 E0= -.15062408E+04  d E =-.150624E+04  mag=    -0.9977
  10 F= -.15062533E+04 E0= -.15062508E+04  d E =-.150625E+04  mag=    -1.0003
  11 F= -.15062608E+04 E0= -.15062585E+04  d E =-.150626E+04  mag=    -0.9988
  12 F= -.15062640E+04 E0= -.15062619E+04  d E =-.150626E+04  mag=    -1.0012
  13 F= -.15062655E+04 E0= -.15062632E+04  d E =-.150627E+04  mag=    -0.9999
  14 F= -.15062668E+04 E0= -.15062644E+04  d E =-.150627E+04  mag=    -1.0000
  15 F= -.15062677E+04 E0= -.15062654E+04  d E =-.150627E+04  mag=    -1.0003
   1 F= -.15062687E+04 E0= -.15062658E+04  d E =-.566769E-02  mag=    -1.0000

       N       E                     dE             d eps       ncg     rms          rms(c)
...
DAV:   6    -0.150626942423E+04    0.84437E-03   -0.17480E-02  2328   0.350E-01    0.248E-01
DAV:   7    -0.150627062345E+04   -0.11992E-02   -0.20012E-02  2464   0.331E-01    0.899E-01
DAV:   8    -0.150626900869E+04    0.16148E-02   -0.46987E-03  2288   0.274E-01    0.498E-01
DAV:   9    -0.150626875546E+04    0.25323E-03   -0.11265E-02  2032   0.217E-01    0.548E-01
DAV:  10    -0.150626852414E+04    0.23132E-03   -0.36028E-03  1832   0.164E-01    0.170E-01
DAV:  11    -0.150626867942E+04   -0.15528E-03   -0.37203E-04  1032   0.102E-01
   1 F= -.15062687E+04 E0= -.15062658E+04  d E =-.566769E-02  mag=    -1.0000

  free  energy   TOTEN  =     -1506.26867942 eV
  energy  without entropy=    -1506.26301173  energy(sigma->0) =    -1506.26584558
```

It has 1 hole more than the nominal charges would give. It started from the perfect crystal's positions, with the bonds round one or two ions bent to hold the extra charge, slightly shaken. In 17 steps F fell by 2.22 eV, E0 ended at −1506.2659 eV, and the largest force ended at 0.060 eV/Å. The cell's moment is −1.00 μB. The relaxation and the second sampling of k took 46 min of wall time on 16 CPU cores.

Its atoms are O 1 to 60, Mg 61 to 71, Zn 72 to 83, Cd 84 to 107 and Ba 108 to 119. These are the relaxed atoms nearest to the defect, and any others that moved far or hold much spin, with the moments that VASP found in their spheres.

| Atom | From the defect (Å) | Offset x, y, z (Å) | Moved (Å) | Moment (μB) |
|---|---|---|---|---|
| O58 | 2.06 | 1.80 −1.00 0.04 | 0.16 | −0.10 |
| O48 | 2.10 | −1.83 −1.03 −0.06 | 0.14 | −0.03 |
| O56 | 2.25 | 0.00 2.25 −0.04 | 0.27 | −0.05 |
| O35 | 2.45 | −0.04 −0.11 2.44 | 0.28 | −0.06 |
| O55 | 2.54 | 0.01 −0.15 −2.54 | 0.22 | −0.02 |
| Zn74 | 2.80 | −1.65 −1.09 1.98 | 0.28 | −0.01 |
| Zn82 | 2.81 | 1.62 −1.09 −2.01 | 0.25 | −0.01 |
| Zn80 | 2.87 | −1.63 −1.10 −2.08 | 0.19 | −0.01 |
| Zn78 | 2.92 | 1.65 −1.09 2.15 | 0.13 | −0.04 |
| Ba110 | 3.37 | −1.68 2.03 2.10 | 0.14 | 0.00 |
| Ba114 | 3.37 | 1.68 2.04 2.10 | 0.14 | 0.00 |
| Zn83 | 3.39 | 1.72 −2.92 0.05 | 0.05 | 0.00 |
| Zn81 | 3.41 | −1.73 −2.94 −0.03 | 0.07 | 0.00 |
| Ba118 | 3.42 | 1.69 2.03 −2.17 | 0.12 | 0.00 |
| O38 | 4.73 | 1.75 −0.94 4.29 | 0.11 | −0.11 |

VASP's levels round the last filled one were these, in eV.

```
 spin component 1
 k-point     1 :       0.2720    0.2700   -0.4580
  band No.  band energies     occupation
    462       1.6208      1.00000
    463       1.6426      1.00000
    464       1.6468      1.00000
    465       1.6782      1.00000
    466       1.7413      1.00000
    467       1.9031      0.87971
    468       1.9363      0.12029
    469       3.3495      0.00000
    470       4.4720      0.00000
    471       4.8918      0.00000
    472       4.9605      0.00000
    473       5.3642      0.00000
 spin component 2
 k-point     1 :       0.2720    0.2700   -0.4580
  band No.  band energies     occupation
    463       1.5833      1.00000
    464       1.6156      1.00000
    465       1.6267      1.00000
    466       1.6524      1.00000
    467       1.7343      1.00000
    468       1.8337      1.00000
    469       3.3427      0.00000
    470       4.4660      0.00000
    471       4.8879      0.00000
    472       4.9550      0.00000
    473       5.3628      0.00000
    474       5.5166      0.00000
```

The mean potential at the atoms differs from the perfect cell's so that +0.098 eV is added to each, and the perfect cell's highest filled level, 1.848 eV, is taken away. The shares are from VASP's projections on the atoms.

| Spin | Band | Level (eV) | Filling | Atoms spanned | Largest shares |
|---|---|---|---|---|---|
| up | 467 | 0.15 | 0.88 | 14.9 | O56 18%, O53 10%, O33 10% |
| up | 468 | 0.19 | 0.12 | 22.2 | O38 11%, O58 9%, Zn78 7% |
| down | 468 | 0.08 | 1.00 | 16.9 | O56 16%, O33 10%, O53 10% |
| down | 469 | 1.59 | 0.00 | 67.9 | none above 3% |

VASP's potentials at the atoms were these, in eV.

```
       1 -75.9381       2 -75.4624       3 -75.4097       4 -75.8769       5 -75.0621
       6 -74.3731       7 -75.3413       8 -75.2396       9 -74.6520      10 -75.2339
      11 -75.9439      12 -75.4594      13 -75.4228      14 -75.8814      15 -75.0186
      16 -74.4799      17 -75.4842      18 -75.3491      19 -74.6571      20 -75.2245
      21 -75.9446      22 -75.4982      23 -75.4166      24 -75.9135      25 -75.0990
      26 -74.5091      27 -75.3156      28 -75.4741      29 -74.6483      30 -75.1855
      31 -75.9246      32 -75.4447      33 -75.3354      34 -75.8745      35 -74.9421
      36 -74.3695      37 -75.3533      38 -75.3743      39 -74.6368      40 -75.2157
      41 -75.9387      42 -75.4744      43 -75.4121      44 -75.9410      45 -75.0319
      46 -74.5168      47 -75.4534      48 -75.0449      49 -74.6489      50 -75.3094
      51 -75.9260      52 -75.4705      53 -75.3335      54 -75.9388      55 -74.9348
      56 -74.1795      57 -75.4933      58 -75.2136      59 -74.6381      60 -75.1510
      61 -39.4291      62 -39.9520      63 -39.7762      64 -39.9539      65 -39.6234
      66 -39.9203      67 -39.4732      68 -39.9036      69 -39.6515      70 -39.9631
      71 -39.9202      72 -40.4091      73 -40.4459      74 -40.3353      75 -40.4684
      76 -40.4845      77 -40.4280      78 -40.6292      79 -40.4191      80 -40.3753
      81 -40.4574      82 -40.4612      83 -40.4151      84 -43.5984      85 -43.3037
      86 -43.2847      87 -43.4299      88 -43.5887      89 -43.2938      90 -43.2723
      91 -43.5026      92 -43.5929      93 -43.2796      94 -43.2860      95 -43.5409
      96 -43.5885      97 -43.3032      98 -43.2610      99 -43.4269     100 -43.5882
     101 -43.2829     102 -43.2649     103 -43.5467     104 -43.5880     105 -43.3256
     106 -43.2692     107 -43.3043     108 -40.7769     109 -40.9356     110 -40.7381
     111 -40.9528     112 -40.8117     113 -40.9339     114 -40.7655     115 -40.9622
     116 -40.7319     117 -40.9247     118 -40.7642     119 -40.9284
```

The point-charge model gives −0.012 eV for the images. Beyond 4.81 Å the 85 far atoms' potentials differ from the model's by +0.095 V, with a scatter of 0.049 V. So E_corr = −0.012 − (−1)(0.095) = +0.082 eV.

E_defect − E_perfect = −1506.2659 − (−1520.2515) = 13.986 eV.

With the second sampling of k the same atoms gave this.

```
   1 F= -.15068239E+04 E0= -.15068211E+04  d E =-.562373E-02  mag=    -1.0000
```

There the difference is −1506.8211 − (−1520.8689) = 14.048 eV. The error bar is √(0.062² + 0.049² + 0.002²), which is rounded to 0.08 eV.

Against the pure elements, with E_F = 0, E_f = 13.986 + (0.082) + (−4.028) + (−1)(1.204) = 8.84 ± 0.08 eV. It becomes 8.84 + (−5.52) = 3.32 eV when O-rich and 8.84 + (−3.48) = 5.36 eV when O-poor.

##### Charge −2

VASP printed this energy after each step of the relaxation, in eV, and then these last iterations.

```
   1 F= -.15019795E+04 E0= -.15019795E+04  d E =-.112614E-12
   1 F= -.15037379E+04 E0= -.15037379E+04  d E =-.150374E+04
   2 F= -.15040503E+04 E0= -.15040503E+04  d E =-.150405E+04
   3 F= -.15041203E+04 E0= -.15041203E+04  d E =-.150412E+04
   4 F= -.15041727E+04 E0= -.15041727E+04  d E =-.150417E+04
   5 F= -.15042109E+04 E0= -.15042109E+04  d E =-.150421E+04
   6 F= -.15042361E+04 E0= -.15042361E+04  d E =-.150424E+04
   7 F= -.15042577E+04 E0= -.15042577E+04  d E =-.150426E+04
   8 F= -.15042673E+04 E0= -.15042673E+04  d E =-.150427E+04
   9 F= -.15042765E+04 E0= -.15042765E+04  d E =-.150428E+04
  10 F= -.15042823E+04 E0= -.15042823E+04  d E =-.150428E+04
  11 F= -.15042865E+04 E0= -.15042865E+04  d E =-.150429E+04
  12 F= -.15042886E+04 E0= -.15042886E+04  d E =-.150429E+04
  13 F= -.15042900E+04 E0= -.15042900E+04  d E =-.150429E+04
  14 F= -.15042910E+04 E0= -.15042910E+04  d E =-.150429E+04
   1 F= -.15042922E+04 E0= -.15042922E+04  d E =-.211601E-32

       N       E                     dE             d eps       ncg     rms          rms(c)
...
DAV:   2    -0.150431131513E+04    0.18967E-01   -0.23506E-01  1216   0.146E+00    0.785E-01
DAV:   3    -0.150429512038E+04    0.16195E-01   -0.28343E-02  1072   0.508E-01    0.417E-01
DAV:   4    -0.150429196423E+04    0.31562E-02   -0.44547E-02  1272   0.647E-01    0.193E-01
DAV:   5    -0.150429260899E+04   -0.64476E-03   -0.13699E-02   928   0.240E-01    0.204E-01
DAV:   6    -0.150429229919E+04    0.30980E-03   -0.63784E-03  1096   0.161E-01    0.768E-02
DAV:   7    -0.150429224549E+04    0.53707E-04   -0.69455E-04   640   0.597E-02
   1 F= -.15042922E+04 E0= -.15042922E+04  d E =-.211601E-32

  free  energy   TOTEN  =     -1504.29224549 eV
  energy  without entropy=    -1504.29224549  energy(sigma->0) =    -1504.29224549
```

At this charge every ion could keep its nominal one. It started from the perfect crystal's positions, slightly shaken. In 16 steps F fell by 2.31 eV, E0 ended at −1504.2922 eV, and the largest force ended at 0.045 eV/Å. Its electrons are even in number, and this run had no unpaired spins. The relaxation and the second sampling of k took 36 min of wall time on 16 CPU cores.

Its atoms are O 1 to 60, Mg 61 to 71, Zn 72 to 83, Cd 84 to 107 and Ba 108 to 119. These are the relaxed atoms nearest to the defect, and any others that moved far.

| Atom | From the defect (Å) | Offset x, y, z (Å) | Moved (Å) |
|---|---|---|---|
| O58 | 2.09 | 1.82 −1.02 0.02 | 0.16 |
| O48 | 2.09 | −1.82 −1.03 −0.07 | 0.13 |
| O56 | 2.24 | 0.00 2.24 −0.04 | 0.26 |
| O35 | 2.44 | −0.04 −0.09 2.43 | 0.27 |
| O55 | 2.53 | 0.03 −0.12 −2.52 | 0.21 |
| Zn74 | 2.78 | −1.63 −1.08 1.97 | 0.30 |
| Zn82 | 2.79 | 1.62 −1.09 −1.99 | 0.27 |
| Zn80 | 2.90 | −1.63 −1.10 −2.13 | 0.15 |
| Zn78 | 2.91 | 1.65 −1.09 2.14 | 0.14 |
| Ba114 | 3.35 | 1.68 2.01 2.09 | 0.16 |
| Ba110 | 3.36 | −1.68 2.02 2.10 | 0.15 |
| Zn83 | 3.39 | 1.73 −2.92 0.05 | 0.06 |
| Zn81 | 3.40 | −1.73 −2.93 −0.04 | 0.07 |
| Ba118 | 3.41 | 1.68 2.01 −2.17 | 0.14 |

VASP's levels round the last filled one were these, in eV.

```
 k-point     1 :       0.2720    0.2700   -0.4580
  band No.  band energies     occupation
    463       1.6634      2.00000
    464       1.7513      2.00000
    465       1.7913      2.00000
    466       1.8354      2.00000
    467       1.8906      2.00000
    468       2.0443      2.00000
    469       3.2903      0.00000
    470       4.4409      0.00000
    471       4.8317      0.00000
    472       4.8991      0.00000
    473       5.3101      0.00000
    474       5.4585      0.00000
```

The mean potential at the atoms differs from the perfect cell's so that +0.068 eV is added to each, and the perfect cell's highest filled level, 1.848 eV, is taken away. The shares are from VASP's projections on the atoms.

| Band | Level (eV) | Filling | Atoms spanned | Largest shares |
|---|---|---|---|---|
| 467 | 0.11 | 1.00 | 22.8 | O56 13%, O33 7%, O53 7% |
| 468 | 0.26 | 1.00 | 17.7 | O38 14%, O58 9%, Zn78 8% |
| 469 | 1.51 | 0.00 | 67.4 | none above 3% |

VASP's potentials at the atoms were these, in eV.

```
       1 -76.0104       2 -75.5300       3 -75.4487       4 -75.9259       5 -74.7916
       6 -74.3323       7 -75.2605       8 -75.0460       9 -74.7179      10 -75.1917
      11 -76.0139      12 -75.5299      13 -75.4558      14 -75.9303      15 -74.8338
      16 -74.4697      17 -75.3928      18 -75.0380      19 -74.7301      20 -75.2025
      21 -76.0135      22 -75.5685      23 -75.4582      24 -75.9752      25 -74.8438
      26 -74.5047      27 -75.2339      28 -75.2447      29 -74.7189      30 -75.1502
      31 -75.9997      32 -75.5089      33 -75.3258      34 -75.9177      35 -74.6366
      36 -74.3234      37 -75.2852      38 -74.8173      39 -74.7082      40 -75.1934
      41 -76.0129      42 -75.5429      43 -75.4470      44 -75.9964      45 -74.8203
      46 -74.5062      47 -75.3406      48 -74.8025      49 -74.7204      50 -75.2895
      51 -75.9990      52 -75.5391      53 -75.3256      54 -75.9983      55 -74.7345
      56 -74.1021      57 -75.3829      58 -74.7821      59 -74.7112      60 -75.1384
      61 -39.3018      62 -39.9497      63 -39.6729      64 -39.9576      65 -39.5191
      66 -39.9160      67 -39.3110      68 -39.9027      69 -39.5319      70 -39.9558
      71 -39.9167      72 -40.1849      73 -40.3794      74 -40.1451      75 -40.3953
      76 -40.1941      77 -40.3765      78 -40.0776      79 -40.3081      80 -40.1459
      81 -40.3680      82 -40.1611      83 -40.3304      84 -43.6851      85 -43.3876
      86 -43.3570      87 -43.4586      88 -43.6716      89 -43.3722      90 -43.3418
      91 -43.5596      92 -43.6790      93 -43.3675      94 -43.3627      95 -43.6012
      96 -43.6701      97 -43.3901      98 -43.3330      99 -43.4525     100 -43.6710
     101 -43.3735     102 -43.3331     103 -43.6023     104 -43.6713     105 -43.4175
     106 -43.3399     107 -43.3008     108 -40.7544     109 -41.0053     110 -40.7008
     111 -41.0200     112 -40.7810     113 -41.0029     114 -40.7186     115 -41.0335
     116 -40.7172     117 -40.9947     118 -40.7202     119 -40.9990
```

The point-charge model gives −0.049 eV for the images. Beyond 4.81 Å the 85 far atoms' potentials differ from the model's by +0.072 V, with a scatter of 0.051 V. So E_corr = −0.049 − (−2)(0.072) = +0.096 eV.

E_defect − E_perfect = −1504.2922 − (−1520.2515) = 15.959 eV.

With the second sampling of k the same atoms gave this.

```
   1 F= -.15048912E+04 E0= -.15048912E+04  d E =-.224677E-25
```

There the difference is −1504.8912 − (−1520.8689) = 15.978 eV. The error bar is √(0.018² + 0.101² + 0.003²), which is rounded to 0.11 eV.

Against the pure elements, with E_F = 0, E_f = 15.959 + (0.096) + (−4.028) + (−2)(1.204) = 9.62 ± 0.11 eV. It becomes 9.62 + (−5.52) = 4.10 eV when O-rich and 9.62 + (−3.48) = 6.14 eV when O-poor.

##### Its transition levels

Its lowest states cross where E_F = (8.84 − (8.13))/1 = 0.70 eV, from 0 to −1 and E_F = (9.62 − (8.84))/1 = 0.78 eV, from −1 to −2.

#### The Mg interstitial, from void 1

##### Charge +2

VASP printed this energy after each step of the relaxation, in eV, and then these last iterations.

```
   1 F= -.15317433E+04 E0= -.15317433E+04  d E =-.595066E-23
   1 F= -.15318644E+04 E0= -.15318644E+04  d E =-.153186E+04
   2 F= -.15319316E+04 E0= -.15319316E+04  d E =-.153193E+04
   3 F= -.15319426E+04 E0= -.15319426E+04  d E =-.153194E+04
   4 F= -.15319554E+04 E0= -.15319554E+04  d E =-.153196E+04
   5 F= -.15319569E+04 E0= -.15319569E+04  d E =-.153196E+04
   6 F= -.15319587E+04 E0= -.15319587E+04  d E =-.153196E+04
   7 F= -.15319593E+04 E0= -.15319593E+04  d E =-.153196E+04
   8 F= -.15319599E+04 E0= -.15319599E+04  d E =-.153196E+04
   1 F= -.15319602E+04 E0= -.15319602E+04  d E =-.102869E-30

       N       E                     dE             d eps       ncg     rms          rms(c)
...
DAV:   2    -0.153198354507E+04    0.33321E-01   -0.26362E-01  1192   0.148E+00    0.940E-01
DAV:   3    -0.153196301178E+04    0.20533E-01   -0.39750E-02  1144   0.602E-01    0.504E-01
DAV:   4    -0.153196014008E+04    0.28717E-02   -0.48185E-02  1256   0.555E-01    0.217E-01
DAV:   5    -0.153196038333E+04   -0.24325E-03   -0.10921E-02  1168   0.241E-01    0.172E-01
DAV:   6    -0.153196025857E+04    0.12476E-03   -0.52151E-03  1120   0.167E-01    0.856E-02
DAV:   7    -0.153196022096E+04    0.37607E-04   -0.56776E-04   584   0.751E-02
   1 F= -.15319602E+04 E0= -.15319602E+04  d E =-.102869E-30

  free  energy   TOTEN  =     -1531.96022096 eV
  energy  without entropy=    -1531.96022096  energy(sigma->0) =    -1531.96022096
```

At this charge every ion could keep its nominal one. It started from PET-MAD's structure, slightly shaken. In 10 steps F fell by 0.22 eV, E0 ended at −1531.9602 eV, and the largest force ended at 0.037 eV/Å. Its electrons are even in number, and this run had no unpaired spins. The relaxation and the second sampling of k took 16 min of wall time on 16 CPU cores.

Its atoms are O 1 to 60, Mg 61 to 73, Zn 74 to 85, Cd 86 to 109 and Ba 110 to 121. These are the relaxed atoms nearest to the defect, and any others that moved far.

| Atom | From the defect (Å) | Offset x, y, z (Å) | Moved (Å) |
|---|---|---|---|
| Mg73 (the defect's) | 0.00 | 0.00 0.00 0.00 |  |
| O25 | 2.05 | −0.01 1.65 1.22 | 0.27 |
| O10 | 2.05 | 0.01 −1.66 −1.22 | 0.24 |
| O57 | 2.15 | −1.59 −1.02 1.03 | 0.17 |
| O18 | 2.16 | 1.59 1.02 −1.04 | 0.19 |
| O27 | 2.17 | 1.58 −1.02 1.10 | 0.16 |
| O8 | 2.18 | −1.57 1.02 −1.11 | 0.18 |
| Zn75 | 2.51 | −1.91 −0.92 −1.34 | 0.31 |
| Zn78 | 2.52 | 1.91 0.92 1.35 | 0.26 |
| Zn77 | 2.53 | 1.92 −0.90 −1.39 | 0.37 |
| Zn84 | 2.54 | −1.92 0.89 1.40 | 0.30 |
| Mg72 | 2.59 | −0.01 −2.17 1.42 | 0.31 |
| Mg63 | 2.60 | 0.01 2.18 −1.41 | 0.37 |
| O60 | 3.92 | −0.02 −1.92 3.42 | 0.09 |

These pairs are much closer than any of their kind in the perfect crystal: Zn–Mg at 2.51 Å, Zn–Mg at 2.52 Å, Zn–Mg at 2.53 Å and Zn–Mg at 2.54 Å.

VASP's levels round the last filled one were these, in eV.

```
 k-point     1 :       0.2720    0.2700   -0.4580
  band No.  band energies     occupation
    463       1.6277      2.00000
    464       1.6374      2.00000
    465       1.7528      2.00000
    466       1.9517      2.00000
    467       1.9567      2.00000
    468       2.0529      2.00000
    469       3.7010      0.00000
    470       4.6053      0.00000
    471       5.2496      0.00000
    472       5.3181      0.00000
    473       5.6369      0.00000
    474       5.6963      0.00000
```

The mean potential at the atoms differs from the perfect cell's so that −0.035 eV is added to each, and the perfect cell's highest filled level, 1.848 eV, is taken away. The shares are from VASP's projections on the atoms.

| Band | Level (eV) | Filling | Atoms spanned | Largest shares |
|---|---|---|---|---|
| 468 | 0.17 | 1.00 | 51.4 | O32 3%, O43 3%, O42 3% |
| 469 | 1.82 | 0.00 | 68.4 | none above 3% |

VASP's potentials at the atoms were these, in eV.

```
       1 -75.5130       2 -75.0593       3 -75.0837       4 -75.5289       5 -75.1846
       6 -74.2517       7 -75.6827       8 -75.6142       9 -74.3038      10 -75.1675
      11 -75.5196      12 -75.0526      13 -75.0608      14 -75.5151      15 -75.4904
      16 -74.4659      17 -75.6796      18 -75.6433      19 -74.3099      20 -75.3970
      21 -75.5289      22 -75.0874      23 -75.0562      24 -75.5138      25 -75.1606
      26 -74.2964      27 -75.6236      28 -75.7002      29 -74.2554      30 -75.2005
      31 -75.5263      32 -75.0651      33 -75.0686      34 -75.4971      35 -75.2568
      36 -74.2578      37 -75.4657      38 -75.4092      39 -74.3044      40 -75.4260
      41 -75.4975      42 -75.0654      43 -75.0653      44 -75.5247      45 -75.4308
      46 -74.3041      47 -75.4224      48 -75.4706      49 -74.2558      50 -75.2534
      51 -75.5135      52 -75.0593      53 -75.0485      54 -75.5156      55 -75.3782
      56 -74.3081      57 -75.6614      58 -75.6874      59 -74.4650      60 -75.4887
      61 -40.0142      62 -39.8853      63 -39.9957      64 -39.8863      65 -39.8872
      66 -40.0317      67 -40.0350      68 -39.8594      69 -39.8649      70 -40.0449
      71 -39.8798      72 -39.9987      73 -40.6904      74 -40.5828      75 -40.7586
      76 -40.6071      77 -40.7659      78 -40.7575      79 -40.5934      80 -40.4074
      81 -40.3930      82 -40.3945      83 -40.4136      84 -40.7586      85 -40.6022
      86 -43.1636      87 -42.8087      88 -42.8212      89 -43.1432      90 -43.1180
      91 -42.8303      92 -42.8333      93 -43.1063      94 -43.1447      95 -42.8205
      96 -42.8104      97 -43.1599      98 -43.1072      99 -42.8390     100 -42.8182
     101 -43.1298     102 -43.1274     103 -42.8207     104 -42.8386     105 -43.1088
     106 -43.1084     107 -42.8301     108 -42.8277     109 -43.1196     110 -40.6084
     111 -40.6443     112 -40.5811     113 -40.6374     114 -40.6438     115 -40.6124
     116 -40.6270     117 -40.5317     118 -40.5335     119 -40.6304     120 -40.6371
     121 -40.5785
```

The point-charge model gives −0.049 eV for the images. Beyond 4.81 Å the 82 far atoms' potentials differ from the model's by −0.081 V, with a scatter of 0.048 V. So E_corr = −0.049 − (+2)(−0.081) = +0.114 eV.

E_defect − E_perfect = −1531.9602 − (−1520.2515) = −11.709 eV.

With the second sampling of k the same atoms gave this.

```
   1 F= -.15325715E+04 E0= -.15325715E+04  d E =-.461750E-30
```

There the difference is −1532.5715 − (−1520.8689) = −11.703 eV. The error bar is √(0.006² + 0.095² + 0.001²), which is rounded to 0.10 eV.

Against the pure elements, with E_F = 0, E_f = −11.709 + (0.114) − (−4.028) + (+2)(1.204) = −5.16 ± 0.10 eV. It becomes −5.16 − (−5.52) = 0.36 eV when O-rich and −5.16 − (−3.48) = −1.68 eV when O-poor.

##### Charge +1

VASP printed this energy after each step of the relaxation, in eV, and then these last iterations.

```
   1 F= -.15272656E+04 E0= -.15272600E+04  d E =-.112558E-01  mag=     0.0506
   1 F= -.15280590E+04 E0= -.15280576E+04  d E =-.152806E+04  mag=     0.8745
   2 F= -.15281850E+04 E0= -.15281839E+04  d E =-.152818E+04  mag=     0.9301
   3 F= -.15282342E+04 E0= -.15282332E+04  d E =-.152823E+04  mag=     0.9450
   4 F= -.15282449E+04 E0= -.15282438E+04  d E =-.152824E+04  mag=     0.9327
   5 F= -.15282484E+04 E0= -.15282474E+04  d E =-.152825E+04  mag=     0.9426
   6 F= -.15282496E+04 E0= -.15282486E+04  d E =-.152825E+04  mag=     0.9366
   7 F= -.15282502E+04 E0= -.15282492E+04  d E =-.152825E+04  mag=     0.9261
   8 F= -.15282507E+04 E0= -.15282497E+04  d E =-.152825E+04  mag=     0.9280
   1 F= -.15282510E+04 E0= -.15282499E+04  d E =-.208989E-02  mag=     0.9335

       N       E                     dE             d eps       ncg     rms          rms(c)
DAV:   1    -0.152826666972E+04   -0.15283E+04   -0.88308E-01  1952   0.174E+00    0.681E-01
DAV:   2    -0.152825688073E+04    0.97890E-02   -0.54059E-02  2240   0.624E-01    0.434E-01
DAV:   3    -0.152825101609E+04    0.58646E-02   -0.13101E-02  2144   0.300E-01    0.171E-01
DAV:   4    -0.152825096015E+04    0.55938E-04   -0.93620E-03  2520   0.228E-01    0.102E-01
DAV:   5    -0.152825095698E+04    0.31692E-05   -0.15502E-03  1768   0.866E-02
   1 F= -.15282510E+04 E0= -.15282499E+04  d E =-.208989E-02  mag=     0.9335

  free  energy   TOTEN  =     -1528.25095698 eV
  energy  without entropy=    -1528.24886709  energy(sigma->0) =    -1528.24991203
```

It started from PET-MAD's structure, with the bonds round one or two ions bent to hold the extra charge, slightly shaken. In 10 steps F fell by 0.99 eV, E0 ended at −1528.2499 eV, and the largest force ended at 0.026 eV/Å. The cell's moment is 0.93 μB. The relaxation and the second sampling of k took 31 min of wall time on 16 CPU cores.

Its atoms are O 1 to 60, Mg 61 to 73, Zn 74 to 85, Cd 86 to 109 and Ba 110 to 121. These are the relaxed atoms nearest to the defect, and any others that moved far or hold much spin, with the moments that VASP found in their spheres.

| Atom | From the defect (Å) | Offset x, y, z (Å) | Moved (Å) | Moment (μB) |
|---|---|---|---|---|
| Mg73 (the defect's) | 0.00 | 0.00 0.00 0.00 |  | 0.00 |
| O25 | 2.04 | −0.01 1.64 1.22 | 0.28 | 0.00 |
| O10 | 2.05 | 0.01 −1.65 −1.22 | 0.26 | 0.00 |
| O18 | 2.15 | 1.59 1.01 −1.05 | 0.19 | 0.00 |
| O57 | 2.16 | −1.60 −1.02 1.03 | 0.17 | 0.00 |
| O27 | 2.17 | 1.57 −1.02 1.10 | 0.17 | 0.00 |
| O8 | 2.17 | −1.57 1.01 −1.10 | 0.18 | 0.00 |
| Zn75 | 2.51 | −1.91 −0.93 −1.33 | 0.31 | 0.00 |
| Zn78 | 2.52 | 1.91 0.92 1.35 | 0.26 | 0.00 |
| Zn77 | 2.53 | 1.91 −0.91 −1.39 | 0.37 | 0.00 |
| Zn84 | 2.54 | −1.92 0.90 1.40 | 0.29 | 0.00 |
| Mg63 | 2.59 | 0.01 2.17 −1.42 | 0.38 | 0.00 |
| Mg72 | 2.60 | −0.02 −2.17 1.42 | 0.31 | 0.00 |
| O15 | 3.92 | 0.02 1.92 −3.42 | 0.04 | 0.00 |

These pairs are much closer than any of their kind in the perfect crystal: Zn–Mg at 2.51 Å, Zn–Mg at 2.52 Å, Zn–Mg at 2.53 Å and Zn–Mg at 2.54 Å.

VASP's levels round the last filled one were these, in eV.

```
 spin component 1
 k-point     1 :       0.2720    0.2700   -0.4580
  band No.  band energies     occupation
    464       1.6575      1.00000
    465       1.8069      1.00000
    466       1.9968      1.00000
    467       2.0068      1.00000
    468       2.1006      1.00000
    469       3.7190      0.96685
    470       4.5742      0.00000
    471       5.2661      0.00000
    472       5.3377      0.00000
    473       5.5903      0.00000
    474       5.7039      0.00000
    475       5.7745      0.00000
 spin component 2
 k-point     1 :       0.2720    0.2700   -0.4580
  band No.  band energies     occupation
    463       1.6512      1.00000
    464       1.6903      1.00000
    465       1.8239      1.00000
    466       2.0222      1.00000
    467       2.0284      1.00000
    468       2.1169      1.00000
    469       3.7710      0.03315
    470       4.5924      0.00000
    471       5.3128      0.00000
    472       5.3787      0.00000
    473       5.6076      0.00000
    474       5.7287      0.00000
```

The mean potential at the atoms differs from the perfect cell's so that −0.035 eV is added to each, and the perfect cell's highest filled level, 1.848 eV, is taken away. The shares are from VASP's projections on the atoms.

| Spin | Band | Level (eV) | Filling | Atoms spanned | Largest shares |
|---|---|---|---|---|---|
| up | 466 | 0.11 | 1.00 | 46.6 | O53 4%, O12 4%, O22 3% |
| up | 467 | 0.12 | 1.00 | 40.6 | O51 4%, O14 4%, O52 4% |
| up | 468 | 0.22 | 1.00 | 50.4 | O1 3%, O24 3%, O32 3% |
| up | 469 | 1.84 | 0.97 | 68.3 | none above 3% |
| up | 470 | 2.69 | 0.00 | 91.4 | none above 3% |
| down | 466 | 0.14 | 1.00 | 39.2 | O12 5%, O53 5%, O22 4% |
| down | 467 | 0.14 | 1.00 | 36.9 | O13 5%, O52 5%, O51 5% |
| down | 468 | 0.23 | 1.00 | 50.7 | O43 3%, O32 3%, O24 3% |
| down | 469 | 1.89 | 0.03 | 68.3 | none above 3% |

The orbital that holds the electron, or part of it, spans 68.3 atoms and lies near the conduction band's edge, so the electron has gone to the band. From this start the defect doesn't localise that carrier, so this isn't counted as a charge state of its own. The carrier is taken as free, which leaves out any weaker binding.

##### Charge 0

VASP printed this energy after each step of the relaxation, in eV, and then these last iterations.

```
   1 F= -.15240536E+04 E0= -.15240536E+04  d E =-.590422E-18
   1 F= -.15241053E+04 E0= -.15241053E+04  d E =-.152411E+04
   2 F= -.15244082E+04 E0= -.15244082E+04  d E =-.152441E+04
   3 F= -.15244412E+04 E0= -.15244412E+04  d E =-.152444E+04
   4 F= -.15244673E+04 E0= -.15244673E+04  d E =-.152447E+04
   5 F= -.15244673E+04 E0= -.15244673E+04  d E =-.152447E+04
   6 F= -.15244711E+04 E0= -.15244711E+04  d E =-.152447E+04
   7 F= -.15244712E+04 E0= -.15244712E+04  d E =-.152447E+04
   8 F= -.15244726E+04 E0= -.15244726E+04  d E =-.152447E+04
   1 F= -.15244729E+04 E0= -.15244729E+04  d E =-.388193E-12

       N       E                     dE             d eps       ncg     rms          rms(c)
...
DAV:   2    -0.152450128961E+04    0.47580E-01   -0.31092E-01  1212   0.173E+00    0.107E+00
DAV:   3    -0.152447501592E+04    0.26274E-01   -0.61780E-02  1128   0.722E-01    0.541E-01
DAV:   4    -0.152447274520E+04    0.22707E-02   -0.48096E-02  1288   0.573E-01    0.238E-01
DAV:   5    -0.152447295177E+04   -0.20657E-03   -0.99246E-03  1288   0.258E-01    0.161E-01
DAV:   6    -0.152447290964E+04    0.42128E-04   -0.28076E-03  1056   0.158E-01    0.808E-02
DAV:   7    -0.152447287754E+04    0.32102E-04   -0.42852E-04   584   0.589E-02
   1 F= -.15244729E+04 E0= -.15244729E+04  d E =-.388193E-12

  free  energy   TOTEN  =     -1524.47287754 eV
  energy  without entropy=    -1524.47287754  energy(sigma->0) =    -1524.47287754
```

It started from PET-MAD's structure, slightly shaken. In 10 steps F fell by 0.42 eV, E0 ended at −1524.4729 eV, and the largest force ended at 0.034 eV/Å. Its electrons are even in number, and this run had no unpaired spins. The relaxation and the second sampling of k took 25 min of wall time on 16 CPU cores.

Its atoms are O 1 to 60, Mg 61 to 73, Zn 74 to 85, Cd 86 to 109 and Ba 110 to 121. These are the relaxed atoms nearest to the defect, and any others that moved far.

| Atom | From the defect (Å) | Offset x, y, z (Å) | Moved (Å) |
|---|---|---|---|
| Mg73 (the defect's) | 0.00 | 0.00 0.00 0.00 |  |
| O25 | 2.04 | −0.01 1.63 1.22 | 0.29 |
| O10 | 2.04 | 0.01 −1.64 −1.22 | 0.26 |
| O57 | 2.15 | −1.59 −1.01 1.03 | 0.17 |
| O18 | 2.15 | 1.59 1.01 −1.04 | 0.19 |
| O27 | 2.17 | 1.57 −1.01 1.09 | 0.17 |
| O8 | 2.17 | −1.57 1.01 −1.10 | 0.19 |
| Zn75 | 2.51 | −1.91 −0.93 −1.34 | 0.31 |
| Zn78 | 2.52 | 1.91 0.93 1.35 | 0.26 |
| Zn77 | 2.53 | 1.91 −0.91 −1.39 | 0.37 |
| Zn84 | 2.54 | −1.91 0.90 1.40 | 0.29 |
| Mg63 | 2.59 | 0.01 2.17 −1.42 | 0.38 |
| Mg72 | 2.59 | −0.02 −2.17 1.42 | 0.31 |
| O15 | 3.91 | 0.02 1.91 −3.42 | 0.04 |

These pairs are much closer than any of their kind in the perfect crystal: Zn–Mg at 2.51 Å, Zn–Mg at 2.52 Å, Zn–Mg at 2.53 Å and Zn–Mg at 2.54 Å.

VASP's levels round the last filled one were these, in eV.

```
 k-point     1 :       0.2720    0.2700   -0.4580
  band No.  band energies     occupation
    464       1.7209      2.00000
    465       1.8755      2.00000
    466       2.0600      2.00000
    467       2.0721      2.00000
    468       2.1575      2.00000
    469       3.7826      2.00000
    470       4.5597      0.00000
    471       5.3231      0.00000
    472       5.3922      0.00000
    473       5.5673      0.00000
    474       5.7400      0.00000
    475       5.8099      0.00000
```

The mean potential at the atoms differs from the perfect cell's so that −0.035 eV is added to each, and the perfect cell's highest filled level, 1.848 eV, is taken away. The shares are from VASP's projections on the atoms.

| Band | Level (eV) | Filling | Atoms spanned | Largest shares |
|---|---|---|---|---|
| 466 | 0.18 | 1.00 | 47.4 | O12 4%, O53 4%, O22 3% |
| 467 | 0.19 | 1.00 | 40.7 | O51 4%, O14 4%, O24 4% |
| 468 | 0.28 | 1.00 | 50.2 | O1 3%, O24 3%, O32 3% |
| 469 | 1.90 | 1.00 | 68.2 | none above 3% |
| 470 | 2.68 | 0.00 | 94.2 | none above 3% |

The orbital that holds the electron, or part of it, spans 68.2 atoms and lies near the conduction band's edge, so the electron has gone to the band. From this start the defect doesn't localise that carrier, so this isn't counted as a charge state of its own. The carrier is taken as free, which leaves out any weaker binding.

##### Its transition levels

Only charge +2 counts as a state of its own, so no level is found.

#### The Mg-on-Ba antisite, on site Ba1

##### Charge 0

VASP printed this energy after each step of the relaxation, in eV, and then these last iterations.

```
   1 F= -.14960681E+04 E0= -.14960681E+04  d E =-.632733E-32
   1 F= -.14961365E+04 E0= -.14961365E+04  d E =-.149614E+04
   2 F= -.14961991E+04 E0= -.14961991E+04  d E =-.149620E+04
   3 F= -.14962148E+04 E0= -.14962148E+04  d E =-.149621E+04
   4 F= -.14962254E+04 E0= -.14962254E+04  d E =-.149623E+04
   5 F= -.14962275E+04 E0= -.14962275E+04  d E =-.149623E+04
   6 F= -.14962296E+04 E0= -.14962296E+04  d E =-.149623E+04
   7 F= -.14962304E+04 E0= -.14962304E+04  d E =-.149623E+04
   8 F= -.14962313E+04 E0= -.14962313E+04  d E =-.149623E+04
   1 F= -.14962313E+04 E0= -.14962313E+04  d E =-.166960E-16

       N       E                     dE             d eps       ncg     rms          rms(c)
...
DAV:   3    -0.149623942294E+04    0.23167E-01   -0.27310E-02  1152   0.649E-01    0.669E-01
DAV:   4    -0.149623030327E+04    0.91197E-02   -0.87716E-02  1304   0.959E-01    0.282E-01
DAV:   5    -0.149623222759E+04   -0.19243E-02   -0.34531E-02  1016   0.379E-01    0.325E-01
DAV:   6    -0.149623172688E+04    0.50071E-03   -0.22896E-02  1144   0.333E-01    0.160E-01
DAV:   7    -0.149623147748E+04    0.24940E-03   -0.24414E-03   912   0.131E-01    0.997E-02
DAV:   8    -0.149623129641E+04    0.18107E-03   -0.18832E-03   896   0.122E-01
   1 F= -.14962313E+04 E0= -.14962313E+04  d E =-.166960E-16

  free  energy   TOTEN  =     -1496.23129641 eV
  energy  without entropy=    -1496.23129641  energy(sigma->0) =    -1496.23129641
```

At this charge every ion could keep its nominal one. It started from PET-MAD's structure, slightly shaken. In 10 steps F fell by 0.16 eV, E0 ended at −1496.2313 eV, and the largest force ended at 0.027 eV/Å. Its electrons are even in number, and this run had no unpaired spins. The relaxation and the second sampling of k took 33 min of wall time on 16 CPU cores.

Its atoms are O 1 to 60, Mg 61 to 73, Zn 74 to 85, Cd 86 to 109 and Ba 110 to 120. These are the relaxed atoms nearest to the defect, and any others that moved far.

| Atom | From the defect (Å) | Offset x, y, z (Å) | Moved (Å) |
|---|---|---|---|
| Mg73 (the defect's) | 0.00 | 0.00 0.00 0.00 | 0.68 |
| O53 | 2.03 | −1.61 1.23 0.01 | 0.75 |
| O26 | 2.06 | 0.80 −0.54 1.81 | 0.63 |
| O16 | 2.09 | 0.83 −0.54 −1.84 | 0.59 |
| O23 | 2.13 | 1.35 1.65 0.01 | 0.10 |
| O25 | 3.04 | 1.26 −2.77 0.00 | 0.08 |
| Cd93 | 3.05 | 1.29 1.64 −2.22 | 0.04 |
| Cd97 | 3.05 | 1.29 1.59 2.26 | 0.04 |
| Ba114 | 3.12 | 3.07 −0.54 0.02 | 0.09 |
| Cd108 | 3.25 | −0.41 3.23 0.02 | 0.07 |
| Cd89 | 3.41 | −2.12 1.54 −2.17 | 0.13 |
| Cd109 | 3.41 | −2.10 1.54 2.20 | 0.15 |
| Mg63 | 3.47 | 1.16 −2.55 −2.04 | 0.20 |
| O6 | 3.48 | −2.49 −0.61 −2.35 | 0.30 |
| O56 | 3.52 | −2.52 −0.61 2.38 | 0.34 |

These pairs are much closer than any of their kind in the perfect crystal: Cd–Mg at 3.05 Å, Cd–Mg at 3.05 Å, Cd–Mg at 3.25 Å and Cd–Mg at 3.41 Å.

VASP's levels round the last filled one were these, in eV.

```
 k-point     1 :       0.2720    0.2700   -0.4580
  band No.  band energies     occupation
    459       1.5884      2.00000
    460       1.6049      2.00000
    461       1.6145      2.00000
    462       1.6670      2.00000
    463       1.7189      2.00000
    464       1.8359      2.00000
    465       3.2806      0.00000
    466       4.4419      0.00000
    467       4.8145      0.00000
    468       4.9094      0.00000
    469       5.3680      0.00000
    470       5.4560      0.00000
```

The mean potential at the atoms differs from the perfect cell's so that +0.077 eV is added to each, and the perfect cell's highest filled level, 1.848 eV, is taken away. The shares are from VASP's projections on the atoms.

| Band | Level (eV) | Filling | Atoms spanned | Largest shares |
|---|---|---|---|---|
| 464 | 0.06 | 1.00 | 29.9 | O28 7%, O58 6%, O18 6% |
| 465 | 1.51 | 0.00 | 67.9 | none above 3% |

E_defect − E_perfect = −1496.2313 − (−1520.2515) = 24.020 eV.

With the second sampling of k the same atoms gave this.

```
   1 F= -.14967483E+04 E0= -.14967483E+04  d E =-.737129E-11
```

There the difference is −1496.7483 − (−1520.8689) = 24.121 eV. The error bar is √(0.100² + 0.001²), which is rounded to 0.10 eV.

Against the pure elements, with E_F = 0, E_f = 24.020 + (−26.193) − (−4.028) = 1.85 ± 0.10 eV. It becomes 1.85 + (−5.15) − (−5.52) = 2.22 eV when O-rich and 1.85 + (−3.07) − (−3.48) = 2.26 eV when O-poor.

##### Charge −1

VASP printed this energy after each step of the relaxation, in eV, and then these last iterations.

```
   1 F= -.14900764E+04 E0= -.14900762E+04  d E =-.407417E-03  mag=     0.9900
   1 F= -.14914832E+04 E0= -.14914821E+04  d E =-.149148E+04  mag=     0.9324
   2 F= -.14917643E+04 E0= -.14917632E+04  d E =-.149176E+04  mag=     0.9328
   3 F= -.14919877E+04 E0= -.14919867E+04  d E =-.149199E+04  mag=     0.9354
   4 F= -.14922487E+04 E0= -.14922476E+04  d E =-.149225E+04  mag=     0.9367
   5 F= -.14924496E+04 E0= -.14924486E+04  d E =-.149245E+04  mag=     0.9372
   6 F= -.14925550E+04 E0= -.14925539E+04  d E =-.149255E+04  mag=     0.9353
   7 F= -.14927578E+04 E0= -.14927568E+04  d E =-.149276E+04  mag=     0.9353
   8 F= -.14927871E+04 E0= -.14927860E+04  d E =-.149279E+04  mag=     0.9360
   9 F= -.14928269E+04 E0= -.14928259E+04  d E =-.149283E+04  mag=     0.9365
  10 F= -.14928316E+04 E0= -.14928306E+04  d E =-.149283E+04  mag=     0.9363
  11 F= -.14928382E+04 E0= -.14928372E+04  d E =-.149284E+04  mag=     0.9365
  12 F= -.14928391E+04 E0= -.14928381E+04  d E =-.149284E+04  mag=     0.9369
  13 F= -.14928407E+04 E0= -.14928397E+04  d E =-.149284E+04  mag=     0.9372
  14 F= -.14928413E+04 E0= -.14928403E+04  d E =-.149284E+04  mag=     0.9370
   1 F= -.14928420E+04 E0= -.14928410E+04  d E =-.200611E-02  mag=     0.9368

       N       E                     dE             d eps       ncg     rms          rms(c)
...
DAV:   5    -0.149284372023E+04   -0.46612E-03   -0.16239E-02  2072   0.237E-01    0.210E-01
DAV:   6    -0.149284286345E+04    0.85678E-03   -0.78319E-03  2208   0.175E-01    0.779E-02
DAV:   7    -0.149284242590E+04    0.43754E-03   -0.70299E-04  1312   0.122E-01    0.589E-02
DAV:   8    -0.149284204838E+04    0.37752E-03   -0.22080E-03  1696   0.169E-01    0.507E-02
DAV:   9    -0.149284218775E+04   -0.13937E-03   -0.25937E-03  2008   0.118E-01    0.117E-01
DAV:  10    -0.149284197231E+04    0.21544E-03   -0.72080E-04  1368   0.616E-02
   1 F= -.14928420E+04 E0= -.14928410E+04  d E =-.200611E-02  mag=     0.9368

  free  energy   TOTEN  =     -1492.84197231 eV
  energy  without entropy=    -1492.83996620  energy(sigma->0) =    -1492.84096926
```

It started from the perfect crystal's positions, with the bonds round one or two ions bent to hold the extra charge, slightly shaken. In 16 steps F fell by 2.77 eV, E0 ended at −1492.8410 eV, and the largest force ended at 0.020 eV/Å. The cell's moment is 0.94 μB. The relaxation and the second sampling of k took 75 min of wall time on 16 CPU cores.

Its atoms are O 1 to 60, Mg 61 to 73, Zn 74 to 85, Cd 86 to 109 and Ba 110 to 120. These are the relaxed atoms nearest to the defect, and any others that moved far or hold much spin, with the moments that VASP found in their spheres.

| Atom | From the defect (Å) | Offset x, y, z (Å) | Moved (Å) | Moment (μB) |
|---|---|---|---|---|
| Mg73 (the defect's) | 0.00 | 0.00 0.00 0.00 | 0.92 | 0.00 |
| O26 | 2.05 | 1.48 −0.59 1.29 | 0.32 | 0.01 |
| O56 | 2.06 | −1.49 −0.59 1.30 | 0.28 | 0.01 |
| O53 | 2.15 | −1.46 1.43 −0.68 | 0.37 | 0.01 |
| O23 | 2.17 | 1.49 1.42 −0.70 | 0.37 | 0.01 |
| Cd109 | 2.87 | −1.76 1.66 1.53 | 0.10 | 0.01 |
| Cd97 | 2.88 | 1.80 1.64 1.53 | 0.09 | 0.01 |
| Cd108 | 3.30 | 0.02 3.22 −0.73 | 0.05 | 0.01 |
| O55 | 3.34 | −1.74 −2.73 −0.82 | 0.03 | 0.00 |
| O25 | 3.36 | 1.77 −2.73 −0.84 | 0.03 | 0.00 |
| Mg71 | 3.38 | −1.68 −2.57 1.40 | 0.11 | 0.00 |
| Mg65 | 3.39 | 1.71 −2.58 1.40 | 0.10 | 0.00 |
| Ba118 | 3.51 | −3.37 −0.52 −0.80 | 0.09 | 0.00 |
| Ba114 | 3.53 | 3.39 −0.54 −0.81 | 0.10 | 0.00 |

These pairs are much closer than any of their kind in the perfect crystal: Cd–Mg at 2.87 Å, Cd–Mg at 2.88 Å and Cd–Mg at 3.30 Å.

VASP's levels round the last filled one were these, in eV.

```
 spin component 1
 k-point     1 :       0.2720    0.2700   -0.4580
  band No.  band energies     occupation
    460       1.6129      1.00000
    461       1.6556      1.00000
    462       1.6668      1.00000
    463       1.7411      1.00000
    464       1.7800      1.00000
    465       3.2907      0.96846
    466       4.4040      0.00000
    467       4.8196      0.00000
    468       4.9150      0.00000
    469       5.3676      0.00000
    470       5.4512      0.00000
    471       5.5391      0.00000
 spin component 2
 k-point     1 :       0.2720    0.2700   -0.4580
  band No.  band energies     occupation
    459       1.5493      1.00000
    460       1.6253      1.00000
    461       1.6728      1.00000
    462       1.6903      1.00000
    463       1.7488      1.00000
    464       1.7939      1.00000
    465       3.3433      0.03154
    466       4.4293      0.00000
    467       4.8661      0.00000
    468       4.9566      0.00000
    469       5.3949      0.00000
    470       5.4820      0.00000
```

The mean potential at the atoms differs from the perfect cell's so that +0.068 eV is added to each, and the perfect cell's highest filled level, 1.848 eV, is taken away. The shares are from VASP's projections on the atoms.

| Spin | Band | Level (eV) | Filling | Atoms spanned | Largest shares |
|---|---|---|---|---|---|
| up | 465 | 1.51 | 0.97 | 68.2 | none above 3% |
| up | 466 | 2.62 | 0.00 | 74 | none above 3% |
| down | 464 | 0.01 | 1.00 | 60.5 | O23 3%, O53 3%, O13 3% |
| down | 465 | 1.56 | 0.03 | 68.4 | none above 3% |

The orbital that holds the electron, or part of it, spans 68.2 atoms and lies near the conduction band's edge, so the electron has gone to the band. From this start the defect doesn't localise that carrier, so this isn't counted as a charge state of its own. The carrier is taken as free, which leaves out any weaker binding.

##### Its transition levels

Only charge 0 counts as a state of its own, so no level is found.

#### The Mg-on-Zn antisite, on site Zn1

##### Charge 0

VASP printed this energy after each step of the relaxation, in eV, and then these last iterations.

```
   1 F= -.15181932E+04 E0= -.15181932E+04  d E =-.350934E-29
   1 F= -.15182831E+04 E0= -.15182831E+04  d E =-.151828E+04
   2 F= -.15183056E+04 E0= -.15183056E+04  d E =-.151831E+04
   3 F= -.15183118E+04 E0= -.15183118E+04  d E =-.151831E+04
   4 F= -.15183144E+04 E0= -.15183144E+04  d E =-.151831E+04
   5 F= -.15183153E+04 E0= -.15183153E+04  d E =-.151832E+04
   6 F= -.15183156E+04 E0= -.15183156E+04  d E =-.151832E+04
   1 F= -.15183159E+04 E0= -.15183159E+04  d E =-.172518E-29

       N       E                     dE             d eps       ncg     rms          rms(c)
DAV:   1    -0.151833304936E+04   -0.15183E+04   -0.80473E-01  1000   0.182E+00    0.704E-01
DAV:   2    -0.151832291390E+04    0.10135E-01   -0.72712E-02  1200   0.775E-01    0.445E-01
DAV:   3    -0.151831694046E+04    0.59734E-02   -0.10952E-02  1168   0.300E-01    0.232E-01
DAV:   4    -0.151831580242E+04    0.11380E-02   -0.13105E-02  1208   0.291E-01    0.973E-02
DAV:   5    -0.151831594130E+04   -0.13888E-03   -0.32205E-03   904   0.117E-01    0.848E-02
DAV:   6    -0.151831593219E+04    0.91108E-05   -0.13737E-03   928   0.866E-02
   1 F= -.15183159E+04 E0= -.15183159E+04  d E =-.172518E-29

  free  energy   TOTEN  =     -1518.31593219 eV
  energy  without entropy=    -1518.31593219  energy(sigma->0) =    -1518.31593219
```

At this charge every ion could keep its nominal one. It started from PET-MAD's structure, slightly shaken. In 8 steps F fell by 0.12 eV, E0 ended at −1518.3159 eV, and the largest force ended at 0.023 eV/Å. Its electrons are even in number, and this run had no unpaired spins. The relaxation and the second sampling of k took 25 min of wall time on 16 CPU cores.

Its atoms are O 1 to 60, Mg 61 to 73, Zn 74 to 84, Cd 85 to 108 and Ba 109 to 120. These are the relaxed atoms nearest to the defect, and any others that moved far.

| Atom | From the defect (Å) | Offset x, y, z (Å) | Moved (Å) |
|---|---|---|---|
| Mg73 (the defect's) | 0.00 | 0.00 0.00 0.00 | 0.04 |
| O57 | 1.96 | 0.00 −1.96 −0.04 | 0.01 |
| O55 | 2.02 | −1.75 1.01 −0.03 | 0.01 |
| O25 | 2.02 | 1.74 1.02 −0.04 | 0.02 |
| O58 | 2.11 | 0.00 0.19 2.11 | 0.09 |
| O8 | 2.18 | 0.00 0.18 −2.18 | 0.11 |
| Zn75 | 2.84 | −0.01 −1.78 −2.21 | 0.02 |
| Zn84 | 2.87 | 0.00 −1.76 2.27 | 0.02 |
| Mg61 | 3.02 | −1.74 1.12 −2.20 | 0.01 |
| Mg63 | 3.03 | 1.74 1.12 −2.21 | 0.01 |
| Mg65 | 3.05 | 1.73 1.12 2.25 | 0.03 |
| Mg71 | 3.05 | −1.73 1.12 2.25 | 0.02 |
| Ba119 | 3.24 | 0.00 3.24 0.01 | 0.03 |
| Mg72 | 3.36 | 1.73 −2.89 0.03 | 0.01 |

VASP's levels round the last filled one were these, in eV.

```
 k-point     1 :       0.2720    0.2700   -0.4580
  band No.  band energies     occupation
    458       1.6137      2.00000
    459       1.6420      2.00000
    460       1.7463      2.00000
    461       1.7594      2.00000
    462       1.7930      2.00000
    463       1.8579      2.00000
    464       3.4740      0.00000
    465       4.5489      0.00000
    466       5.0235      0.00000
    467       5.0913      0.00000
    468       5.5166      0.00000
    469       5.5982      0.00000
```

The mean potential at the atoms differs from the perfect cell's so that −0.018 eV is added to each, and the perfect cell's highest filled level, 1.848 eV, is taken away. The shares are from VASP's projections on the atoms.

| Band | Level (eV) | Filling | Atoms spanned | Largest shares |
|---|---|---|---|---|
| 463 | −0.01 | 1.00 | 61.2 | O2 3%, O52 3% |
| 464 | 1.61 | 0.00 | 69.7 | none above 3% |

E_defect − E_perfect = −1518.3159 − (−1520.2515) = 1.936 eV.

With the second sampling of k the same atoms gave this.

```
   1 F= -.15189227E+04 E0= -.15189227E+04  d E =-.113415E-32
```

There the difference is −1518.9227 − (−1520.8689) = 1.946 eV. The error bar is √(0.011² + 0.000²), which is rounded to 0.01 eV.

Against the pure elements, with E_F = 0, E_f = 1.936 − (−4.028) + (−8.562) = −2.60 ± 0.01 eV. It becomes −2.60 − (−5.52) + (−2.72) = 0.20 eV when O-rich and −2.60 − (−3.48) + (−0.71) = 0.17 eV when O-poor.

##### Its transition levels

Only charge 0 counts as a state of its own, so no level is found.

#### The Mg-on-Cd antisite, on site Cd2

##### Charge 0

VASP printed this energy after each step of the relaxation, in eV, and then these last iterations.

```
   1 F= -.15076692E+04 E0= -.15076692E+04  d E =-.756375E-33
   1 F= -.15077162E+04 E0= -.15077162E+04  d E =-.150772E+04
   2 F= -.15077303E+04 E0= -.15077303E+04  d E =-.150773E+04
   3 F= -.15077334E+04 E0= -.15077334E+04  d E =-.150773E+04
   4 F= -.15077358E+04 E0= -.15077358E+04  d E =-.150774E+04
   5 F= -.15077359E+04 E0= -.15077359E+04  d E =-.150774E+04
   6 F= -.15077364E+04 E0= -.15077364E+04  d E =-.150774E+04
   1 F= -.15077365E+04 E0= -.15077365E+04  d E =-.457265E-31

       N       E                     dE             d eps       ncg     rms          rms(c)
DAV:   1    -0.150776320561E+04   -0.15078E+04   -0.15218E+00  1000   0.238E+00    0.976E-01
DAV:   2    -0.150774628672E+04    0.16919E-01   -0.99226E-02   968   0.862E-01    0.597E-01
DAV:   3    -0.150773748838E+04    0.87983E-02   -0.17410E-02  1096   0.360E-01    0.328E-01
DAV:   4    -0.150773643790E+04    0.10505E-02   -0.16713E-02  1144   0.264E-01    0.130E-01
DAV:   5    -0.150773648280E+04   -0.44909E-04   -0.33398E-03  1104   0.141E-01    0.700E-02
DAV:   6    -0.150773650820E+04   -0.25391E-04   -0.62313E-04   648   0.710E-02
   1 F= -.15077365E+04 E0= -.15077365E+04  d E =-.457265E-31

  free  energy   TOTEN  =     -1507.73650820 eV
  energy  without entropy=    -1507.73650820  energy(sigma->0) =    -1507.73650820
```

At this charge every ion could keep its nominal one. It started from PET-MAD's structure, slightly shaken. In 8 steps F fell by 0.07 eV, E0 ended at −1507.7365 eV, and the largest force ended at 0.024 eV/Å. Its electrons are even in number, and this run had no unpaired spins. The relaxation and the second sampling of k took 21 min of wall time on 16 CPU cores.

Its atoms are O 1 to 60, Mg 61 to 73, Zn 74 to 85, Cd 86 to 108 and Ba 109 to 120. These are the relaxed atoms nearest to the defect, and any others that moved far.

| Atom | From the defect (Å) | Offset x, y, z (Å) | Moved (Å) |
|---|---|---|---|
| Mg73 (the defect's) | 0.00 | 0.00 0.00 0.00 | 0.06 |
| O31 | 2.11 | 0.01 −0.01 2.11 | 0.13 |
| O51 | 2.11 | 0.00 −0.01 −2.11 | 0.14 |
| O42 | 2.12 | −1.59 1.41 −0.01 | 0.17 |
| O52 | 2.12 | 1.59 1.40 0.00 | 0.19 |
| O44 | 2.34 | −1.63 −1.68 0.00 | 0.14 |
| O54 | 2.37 | 1.66 −1.69 0.00 | 0.13 |
| Cd90 | 3.21 | −1.71 1.57 2.22 | 0.03 |
| Cd106 | 3.21 | 1.72 1.57 −2.22 | 0.04 |
| Cd102 | 3.22 | −1.71 1.56 −2.23 | 0.03 |
| Cd98 | 3.23 | 1.73 1.56 2.23 | 0.03 |
| Cd92 | 3.28 | −1.71 −1.70 2.23 | 0.02 |
| Cd104 | 3.29 | −1.71 −1.69 −2.23 | 0.02 |
| Cd107 | 3.29 | 1.72 −1.70 −2.23 | 0.03 |

These pairs are much closer than any of their kind in the perfect crystal: Cd–Mg at 3.21 Å, Cd–Mg at 3.21 Å, Cd–Mg at 3.22 Å and Cd–Mg at 3.23 Å.

VASP's levels round the last filled one were these, in eV.

```
 k-point     1 :       0.2720    0.2700   -0.4580
  band No.  band energies     occupation
    458       1.5953      2.00000
    459       1.6213      2.00000
    460       1.7097      2.00000
    461       1.7491      2.00000
    462       1.7945      2.00000
    463       1.8542      2.00000
    464       3.4996      0.00000
    465       4.5040      0.00000
    466       5.0098      0.00000
    467       5.1265      0.00000
    468       5.4816      0.00000
    469       5.5663      0.00000
```

The mean potential at the atoms differs from the perfect cell's so that +0.006 eV is added to each, and the perfect cell's highest filled level, 1.848 eV, is taken away. The shares are from VASP's projections on the atoms.

| Band | Level (eV) | Filling | Atoms spanned | Largest shares |
|---|---|---|---|---|
| 463 | 0.01 | 1.00 | 49.2 | O52 5%, O42 4%, O32 4% |
| 464 | 1.66 | 0.00 | 68.7 | none above 3% |

E_defect − E_perfect = −1507.7365 − (−1520.2515) = 12.515 eV.

With the second sampling of k the same atoms gave this.

```
   1 F= -.15083504E+04 E0= -.15083504E+04  d E =-.113503E-14
```

There the difference is −1508.3504 − (−1520.8689) = 12.518 eV. The error bar is √(0.003² + 0.001²), which is rounded to 0.01 eV.

Against the pure elements, with E_F = 0, E_f = 12.515 − (−4.028) + (−19.718) = −3.18 ± 0.01 eV. It becomes −3.18 − (−5.52) + (−1.98) = 0.37 eV when O-rich and −3.18 − (−3.48) + (0.06) = 0.37 eV when O-poor.

##### Its transition levels

Only charge 0 counts as a state of its own, so no level is found.

#### The Zn vacancy, on site Zn1

##### Charge 0

VASP printed this energy after each step of the relaxation, in eV, and then these last iterations.

```
   1 F= -.15059366E+04 E0= -.15059363E+04  d E =-.427402E-03  mag=     2.0050
   1 F= -.15064396E+04 E0= -.15064334E+04  d E =-.150644E+04  mag=     0.7452
   2 F= -.15065836E+04 E0= -.15065777E+04  d E =-.150658E+04  mag=     0.6344
   3 F= -.15066111E+04 E0= -.15066053E+04  d E =-.150661E+04  mag=     0.5890
   4 F= -.15066273E+04 E0= -.15066220E+04  d E =-.150663E+04  mag=     0.5494
   5 F= -.15066393E+04 E0= -.15066338E+04  d E =-.150664E+04  mag=     0.5537
   6 F= -.15066461E+04 E0= -.15066406E+04  d E =-.150665E+04  mag=     0.5604
   7 F= -.15066500E+04 E0= -.15066445E+04  d E =-.150665E+04  mag=     0.5624
   8 F= -.15066535E+04 E0= -.15066480E+04  d E =-.150665E+04  mag=     0.5832
   9 F= -.15066551E+04 E0= -.15066496E+04  d E =-.150666E+04  mag=     0.5606
  10 F= -.15066566E+04 E0= -.15066511E+04  d E =-.150666E+04  mag=     0.5583
   1 F= -.15066587E+04 E0= -.15066544E+04  d E =-.853288E-02  mag=     0.4535

       N       E                     dE             d eps       ncg     rms          rms(c)
...
DAV:   4    -0.150666491698E+04    0.11513E-01   -0.75827E-02  2384   0.904E-01    0.692E-01
DAV:   5    -0.150665861214E+04    0.63048E-02   -0.51388E-02  2432   0.626E-01    0.402E-01
DAV:   6    -0.150665839432E+04    0.21783E-03   -0.17246E-02  2464   0.463E-01    0.346E-01
DAV:   7    -0.150665866869E+04   -0.27438E-03   -0.45008E-03  2248   0.199E-01    0.348E-01
DAV:   8    -0.150665894841E+04   -0.27971E-03   -0.79324E-04  1184   0.974E-02    0.351E-01
DAV:   9    -0.150665871330E+04    0.23511E-03   -0.27692E-04  1008   0.442E-02
   1 F= -.15066587E+04 E0= -.15066544E+04  d E =-.853288E-02  mag=     0.4535

  free  energy   TOTEN  =     -1506.65871330 eV
  energy  without entropy=    -1506.65018041  energy(sigma->0) =    -1506.65444685
```

It started from PET-MAD's structure, with the bonds round one or two ions bent to hold the extra charge, slightly shaken. In 12 steps F fell by 0.72 eV, E0 ended at −1506.6544 eV, and the largest force ended at 0.029 eV/Å. The cell's moment is 0.16 μB. The relaxation and the second sampling of k took 45 min of wall time on 16 CPU cores.

Its atoms are O 1 to 60, Mg 61 to 72, Zn 73 to 83, Cd 84 to 107 and Ba 108 to 119. These are the relaxed atoms nearest to the defect, and any others that moved far or hold much spin, with the moments that VASP found in their spheres.

| Atom | From the defect (Å) | Offset x, y, z (Å) | Moved (Å) | Moment (μB) |
|---|---|---|---|---|
| O57 | 2.16 | 0.00 −2.16 −0.03 | 0.21 | 0.01 |
| O55 | 2.18 | −1.89 1.10 −0.05 | 0.18 | 0.04 |
| O25 | 2.19 | 1.89 1.11 −0.02 | 0.19 | 0.03 |
| O58 | 2.38 | −0.01 0.21 2.37 | 0.22 | 0.09 |
| O8 | 2.45 | 0.02 0.23 −2.44 | 0.12 | 0.05 |
| Zn83 | 2.51 | 0.00 −1.65 1.90 | 0.37 | 0.00 |
| Zn74 | 2.53 | 0.00 −1.62 −1.94 | 0.34 | 0.00 |
| Mg71 | 2.91 | −1.74 1.09 2.06 | 0.17 | 0.00 |
| Mg63 | 2.94 | 1.74 1.10 −2.10 | 0.15 | 0.00 |
| Mg65 | 2.94 | 1.74 1.09 2.11 | 0.13 | 0.00 |
| Mg61 | 2.97 | −1.72 1.10 −2.16 | 0.10 | 0.00 |
| Ba118 | 3.01 | 0.00 3.01 −0.03 | 0.19 | 0.00 |
| Mg70 | 3.41 | −1.78 −2.91 −0.04 | 0.06 | 0.00 |
| Mg72 | 3.41 | 1.78 −2.91 −0.02 | 0.05 | 0.00 |

VASP's levels round the last filled one were these, in eV.

```
 spin component 1
 k-point     1 :       0.2720    0.2700   -0.4580
  band No.  band energies     occupation
    457       1.5249      1.00000
    458       1.5450      1.00000
    459       1.5855      1.00000
    460       1.6270      1.00000
    461       1.6407      1.00000
    462       1.7182      0.89244
    463       1.7482      0.18772
    464       3.3466      0.00000
    465       4.4892      0.00000
    466       4.8981      0.00000
    467       4.9689      0.00000
    468       5.4340      0.00000
 spin component 2
 k-point     1 :       0.2720    0.2700   -0.4580
  band No.  band energies     occupation
    457       1.5612      1.00000
    458       1.5817      1.00000
    459       1.6096      1.00000
    460       1.6348      1.00000
    461       1.6796      0.99996
    462       1.7158      0.91988
    463       1.8484      0.00000
    464       3.3442      0.00000
    465       4.4894      0.00000
    466       4.8954      0.00000
    467       4.9618      0.00000
    468       5.4344      0.00000
```

The mean potential at the atoms differs from the perfect cell's so that +0.098 eV is added to each, and the perfect cell's highest filled level, 1.848 eV, is taken away. The shares are from VASP's projections on the atoms.

| Spin | Band | Level (eV) | Filling | Atoms spanned | Largest shares |
|---|---|---|---|---|---|
| up | 462 | −0.03 | 0.89 | 74.1 | O37 3% |
| up | 463 | 0.00 | 0.19 | 69.4 | O37 3%, O7 3%, O47 3% |
| down | 462 | −0.03 | 0.92 | 54.7 | O3 4%, O23 3%, O53 3% |
| down | 463 | 0.10 | 0.00 | 23.1 | O58 9%, O38 8%, Zn79 7% |

The orbital that holds the hole, or part of it, spans 69.4 atoms and lies near the valence band's edge, so the hole has gone to the band. From this start the defect doesn't localise that carrier, so this isn't counted as a charge state of its own. The carrier is taken as free, which leaves out any weaker binding.

##### Charge −1

VASP printed this energy after each step of the relaxation, in eV, and then these last iterations.

```
   1 F= -.15023866E+04 E0= -.15023866E+04  d E =-.516264E-04  mag=     1.0000
   1 F= -.15039526E+04 E0= -.15039526E+04  d E =-.150395E+04  mag=     1.0000
   2 F= -.15044922E+04 E0= -.15044922E+04  d E =-.150449E+04  mag=     1.0000
   3 F= -.15046314E+04 E0= -.15046314E+04  d E =-.150463E+04  mag=     1.0000
   4 F= -.15047291E+04 E0= -.15047291E+04  d E =-.150473E+04  mag=     1.0000
   5 F= -.15047862E+04 E0= -.15047862E+04  d E =-.150479E+04  mag=     1.0000
   6 F= -.15048162E+04 E0= -.15048162E+04  d E =-.150482E+04  mag=     1.0000
   7 F= -.15048434E+04 E0= -.15048434E+04  d E =-.150484E+04  mag=     1.0000
   8 F= -.15048625E+04 E0= -.15048625E+04  d E =-.150486E+04  mag=     1.0000
   9 F= -.15048742E+04 E0= -.15048742E+04  d E =-.150487E+04  mag=     1.0000
  10 F= -.15047770E+04 E0= -.15047770E+04  d E =-.150478E+04  mag=     1.0000
  11 F= -.15048803E+04 E0= -.15048803E+04  d E =-.150488E+04  mag=     1.0000
  12 F= -.15048855E+04 E0= -.15048855E+04  d E =-.150489E+04  mag=     1.0000
  13 F= -.15048689E+04 E0= -.15048689E+04  d E =-.150487E+04  mag=     1.0000
  14 F= -.15048899E+04 E0= -.15048899E+04  d E =-.150489E+04  mag=     1.0000
  15 F= -.15048881E+04 E0= -.15048881E+04  d E =-.150489E+04  mag=     1.0000
  16 F= -.15048838E+04 E0= -.15048838E+04  d E =-.150488E+04  mag=     1.0000
  17 F= -.15048882E+04 E0= -.15048882E+04  d E =-.150489E+04  mag=     1.0000
  18 F= -.15046062E+04 E0= -.15046062E+04  d E =-.150461E+04  mag=     1.0000
  19 F= -.15048892E+04 E0= -.15048892E+04  d E =-.150489E+04  mag=     1.0000
   1 F= -.15048899E+04 E0= -.15048899E+04  d E =-.514166E-10  mag=     1.0000

       N       E                     dE             d eps       ncg     rms          rms(c)
DAV:   1    -0.150488992181E+04   -0.15049E+04   -0.57119E-05  1008   0.165E-02    0.162E-02
DAV:   2    -0.150488992263E+04   -0.81540E-06   -0.21182E-05  1024   0.964E-03    0.163E-02
DAV:   3    -0.150488992310E+04   -0.47579E-06   -0.61818E-06   976   0.429E-03
   1 F= -.15048899E+04 E0= -.15048899E+04  d E =-.514166E-10  mag=     1.0000

  free  energy   TOTEN  =     -1504.88992310 eV
  energy  without entropy=    -1504.88992310  energy(sigma->0) =    -1504.88992310
```

It has 1 hole more than the nominal charges would give. It started from the perfect crystal's positions, with the bonds round one or two ions bent to hold the extra charge, slightly shaken. In 21 steps F fell by 2.50 eV, E0 ended at −1504.8899 eV, and the largest force ended at 0.061 eV/Å. The cell's moment is 1.00 μB. The relaxation and the second sampling of k took 117 min of wall time on 16 CPU cores.

Its atoms are O 1 to 60, Mg 61 to 72, Zn 73 to 83, Cd 84 to 107 and Ba 108 to 119. These are the relaxed atoms nearest to the defect, and any others that moved far or hold much spin, with the moments that VASP found in their spheres.

| Atom | From the defect (Å) | Offset x, y, z (Å) | Moved (Å) | Moment (μB) |
|---|---|---|---|---|
| O57 | 2.17 | 0.00 −2.17 −0.04 | 0.22 | 0.04 |
| O25 | 2.19 | 1.89 1.10 −0.04 | 0.19 | 0.05 |
| O55 | 2.19 | −1.90 1.09 −0.07 | 0.19 | 0.04 |
| O58 | 2.35 | −0.01 0.22 2.34 | 0.18 | 0.11 |
| O8 | 2.45 | 0.01 0.22 −2.44 | 0.12 | 0.05 |
| Zn83 | 2.52 | 0.00 −1.65 1.90 | 0.36 | 0.01 |
| Zn74 | 2.54 | 0.00 −1.63 −1.95 | 0.33 | 0.01 |
| Mg71 | 2.91 | −1.75 1.09 2.06 | 0.18 | 0.00 |
| Mg63 | 2.94 | 1.73 1.09 −2.10 | 0.15 | 0.00 |
| Mg65 | 2.95 | 1.75 1.08 2.11 | 0.13 | 0.00 |
| Mg61 | 2.96 | −1.72 1.09 −2.15 | 0.10 | 0.00 |
| Ba118 | 2.99 | 0.00 2.99 −0.03 | 0.21 | 0.00 |
| Mg72 | 3.41 | 1.78 −2.91 0.00 | 0.05 | 0.00 |
| Mg70 | 3.41 | −1.78 −2.91 −0.04 | 0.06 | 0.00 |

VASP's levels round the last filled one were these, in eV.

```
 spin component 1
 k-point     1 :       0.2720    0.2700   -0.4580
  band No.  band energies     occupation
    458       1.5630      1.00000
    459       1.5994      1.00000
    460       1.6355      1.00000
    461       1.6439      1.00000
    462       1.7218      1.00000
    463       1.7597      1.00000
    464       3.3295      0.00000
    465       4.4727      0.00000
    466       4.8791      0.00000
    467       4.9479      0.00000
    468       5.4133      0.00000
    469       5.5015      0.00000
 spin component 2
 k-point     1 :       0.2720    0.2700   -0.4580
  band No.  band energies     occupation
    457       1.6070      1.00000
    458       1.6356      1.00000
    459       1.6454      1.00000
    460       1.6927      1.00000
    461       1.7338      1.00000
    462       1.7457      1.00000
    463       1.9350      0.00000
    464       3.3312      0.00000
    465       4.4763      0.00000
    466       4.8797      0.00000
    467       4.9490      0.00000
    468       5.4145      0.00000
```

The mean potential at the atoms differs from the perfect cell's so that +0.071 eV is added to each, and the perfect cell's highest filled level, 1.848 eV, is taken away. The shares are from VASP's projections on the atoms.

| Spin | Band | Level (eV) | Filling | Atoms spanned | Largest shares |
|---|---|---|---|---|---|
| up | 463 | −0.02 | 1.00 | 47.9 | O37 5%, O7 4%, O47 4% |
| up | 464 | 1.55 | 0.00 | 69.5 | none above 3% |
| down | 462 | −0.03 | 1.00 | 46.1 | O25 6%, O5 5%, O28 5% |
| down | 463 | 0.16 | 0.00 | 23.2 | O58 10%, O38 7%, Zn79 7% |

VASP's potentials at the atoms were these, in eV.

```
       1 -75.8990       2 -75.4167       3 -75.3775       4 -75.8964       5 -74.9708
       6 -74.4880       7 -75.2222       8 -75.3499       9 -74.5979      10 -75.1677
      11 -75.8950      12 -75.4299      13 -75.4070      14 -75.8940      15 -74.9793
      16 -74.4895      17 -75.4501      18 -75.4455      19 -74.5901      20 -75.1211
      21 -75.9239      22 -75.4360      23 -75.3821      24 -75.8923      25 -74.5191
      26 -74.4557      27 -75.4081      28 -75.3677      29 -74.5522      30 -75.1151
      31 -75.8948      32 -75.4158      33 -75.3923      34 -75.8913      35 -75.0362
      36 -74.5289      37 -75.1468      38 -75.4678      39 -74.5711      40 -75.0562
      41 -75.9126      42 -75.4087      43 -75.3971      44 -75.8942      45 -75.1094
      46 -74.5401      47 -75.4237      48 -75.4281      49 -74.5974      50 -75.1599
      51 -75.9187      52 -75.4146      53 -75.3848      54 -75.8959      55 -74.5619
      56 -74.4928      57 -75.0320      58 -75.4463      59 -74.5918      60 -75.0476
      61 -39.7262      62 -39.8306      63 -39.7243      64 -39.8416      65 -39.6762
      66 -39.7527      67 -39.8168      68 -39.7616      69 -39.7653      70 -39.7288
      71 -39.7947      72 -39.7002      73 -40.3287      74 -40.3592      75 -40.4326
      76 -40.4515      77 -40.3548      78 -40.3200      79 -40.5066      80 -40.3572
      81 -40.3966      82 -40.4647      83 -40.3821      84 -43.5544      85 -43.2640
      86 -43.2680      87 -43.5130      88 -43.5462      89 -43.2886      90 -43.2829
      91 -43.5171      92 -43.5278      93 -43.2855      94 -43.2574      95 -43.4959
      96 -43.5392      97 -43.3049      98 -43.2536      99 -43.5352     100 -43.5102
     101 -43.3040     102 -43.2695     103 -43.5415     104 -43.5154     105 -43.2670
     106 -43.2483     107 -43.5167     108 -40.7673     109 -40.8991     110 -40.7977
     111 -40.8776     112 -40.6591     113 -40.8938     114 -40.7950     115 -40.9192
     116 -40.6600     117 -40.8802     118 -40.7338     119 -40.9027
```

The point-charge model gives −0.012 eV for the images. Beyond 4.81 Å the 80 far atoms' potentials differ from the model's by +0.060 V, with a scatter of 0.045 V. So E_corr = −0.012 − (−1)(0.060) = +0.048 eV.

E_defect − E_perfect = −1504.8899 − (−1520.2515) = 15.362 eV.

With the second sampling of k the same atoms gave this.

```
   1 F= -.15054286E+04 E0= -.15054286E+04  d E =-.221077E-05  mag=     1.0000
```

There the difference is −1505.4286 − (−1520.8689) = 15.440 eV. The error bar is √(0.079² + 0.045² + 0.006²), which is rounded to 0.09 eV.

Against the pure elements, with E_F = 0, E_f = 15.362 + (0.048) + (−8.562) + (−1)(1.204) = 5.64 ± 0.09 eV. It becomes 5.64 + (−2.72) = 2.93 eV when O-rich and 5.64 + (−0.71) = 4.93 eV when O-poor.

##### Charge −2

VASP printed this energy after each step of the relaxation, in eV, and then these last iterations.

```
   1 F= -.15003273E+04 E0= -.15003273E+04  d E =-.264980E-09
   1 F= -.15020701E+04 E0= -.15020701E+04  d E =-.150207E+04
   2 F= -.15025905E+04 E0= -.15025905E+04  d E =-.150259E+04
   3 F= -.15027198E+04 E0= -.15027198E+04  d E =-.150272E+04
   4 F= -.15027895E+04 E0= -.15027895E+04  d E =-.150279E+04
   5 F= -.15028309E+04 E0= -.15028309E+04  d E =-.150283E+04
   6 F= -.15028613E+04 E0= -.15028613E+04  d E =-.150286E+04
   7 F= -.15028804E+04 E0= -.15028804E+04  d E =-.150288E+04
   8 F= -.15028907E+04 E0= -.15028907E+04  d E =-.150289E+04
   9 F= -.15028982E+04 E0= -.15028982E+04  d E =-.150290E+04
  10 F= -.15029033E+04 E0= -.15029033E+04  d E =-.150290E+04
  11 F= -.15029071E+04 E0= -.15029071E+04  d E =-.150291E+04
  12 F= -.15029089E+04 E0= -.15029089E+04  d E =-.150291E+04
  13 F= -.15029109E+04 E0= -.15029109E+04  d E =-.150291E+04
  14 F= -.15029127E+04 E0= -.15029127E+04  d E =-.150291E+04
  15 F= -.15029137E+04 E0= -.15029137E+04  d E =-.150291E+04
  16 F= -.15029153E+04 E0= -.15029153E+04  d E =-.150292E+04
  17 F= -.15029159E+04 E0= -.15029159E+04  d E =-.150292E+04
  18 F= -.15029167E+04 E0= -.15029167E+04  d E =-.150292E+04
   1 F= -.15029176E+04 E0= -.15029176E+04  d E =-.133198E-14
   1 F= -.15028646E+04 E0= -.15028646E+04  d E =-.312512E-22
   1 F= -.15029173E+04 E0= -.15029173E+04  d E =-.186374E-17

       N       E                     dE             d eps       ncg     rms          rms(c)
...
DAV:   7    -0.150292175338E+04    0.55476E-02   -0.80132E-02  1032   0.576E-01    0.618E-01
DAV:   8    -0.150292028760E+04    0.14658E-02   -0.31841E-02  1344   0.726E-01    0.469E-01
DAV:   9    -0.150291804486E+04    0.22427E-02   -0.49608E-02  1224   0.465E-01    0.295E-01
DAV:  10    -0.150291803480E+04    0.10062E-04   -0.11913E-02   944   0.188E-01    0.268E-01
DAV:  11    -0.150291715355E+04    0.88125E-03   -0.97256E-03  1056   0.202E-01    0.805E-02
DAV:  12    -0.150291725726E+04   -0.10371E-03   -0.17516E-03   800   0.743E-02
   1 F= -.15029173E+04 E0= -.15029173E+04  d E =-.186374E-17

  free  energy   TOTEN  =     -1502.91725726 eV
  energy  without entropy=    -1502.91725726  energy(sigma->0) =    -1502.91725726
```

At this charge every ion could keep its nominal one. It started from the perfect crystal's positions, slightly shaken. In 22 steps F fell by 2.59 eV, E0 ended at −1502.9173 eV, and the largest force ended at 0.058 eV/Å. Its electrons are even in number, and this run had no unpaired spins. The relaxation and the second sampling of k took 32 min of wall time on 16 CPU cores.

Its atoms are O 1 to 60, Mg 61 to 72, Zn 73 to 83, Cd 84 to 107 and Ba 108 to 119. These are the relaxed atoms nearest to the defect, and any others that moved far.

| Atom | From the defect (Å) | Offset x, y, z (Å) | Moved (Å) |
|---|---|---|---|
| O57 | 2.21 | 0.01 −2.21 −0.05 | 0.25 |
| O55 | 2.21 | −1.90 1.14 −0.05 | 0.21 |
| O25 | 2.22 | 1.91 1.13 −0.03 | 0.23 |
| O58 | 2.32 | −0.02 0.23 2.31 | 0.17 |
| O8 | 2.42 | 0.02 0.24 −2.41 | 0.09 |
| Zn83 | 2.46 | 0.01 −1.62 1.85 | 0.42 |
| Zn74 | 2.55 | 0.00 −1.63 −1.96 | 0.32 |
| Mg71 | 2.88 | −1.74 1.08 2.03 | 0.21 |
| Mg63 | 2.93 | 1.75 1.08 −2.09 | 0.17 |
| Mg65 | 2.95 | 1.74 1.08 2.12 | 0.11 |
| Ba118 | 2.95 | 0.01 2.95 −0.03 | 0.25 |
| Mg61 | 2.97 | −1.73 1.08 −2.16 | 0.10 |
| Mg70 | 3.41 | −1.78 −2.91 −0.06 | 0.07 |
| Mg72 | 3.42 | 1.79 −2.91 −0.02 | 0.07 |

VASP's levels round the last filled one were these, in eV.

```
 k-point     1 :       0.2720    0.2700   -0.4580
  band No.  band energies     occupation
    458       1.6502      2.00000
    459       1.6780      2.00000
    460       1.7616      2.00000
    461       1.7742      2.00000
    462       1.8625      2.00000
    463       2.0388      2.00000
    464       3.2675      0.00000
    465       4.4425      0.00000
    466       4.8164      0.00000
    467       4.8854      0.00000
    468       5.3593      0.00000
    469       5.4563      0.00000
```

The mean potential at the atoms differs from the perfect cell's so that +0.038 eV is added to each, and the perfect cell's highest filled level, 1.848 eV, is taken away. The shares are from VASP's projections on the atoms.

| Band | Level (eV) | Filling | Atoms spanned | Largest shares |
|---|---|---|---|---|
| 463 | 0.23 | 1.00 | 23.7 | O38 8%, O58 7%, O28 6% |
| 464 | 1.46 | 0.00 | 68.2 | none above 3% |

VASP's potentials at the atoms were these, in eV.

```
       1 -75.9808       2 -75.4913       3 -75.4242       4 -75.9661       5 -74.6628
       6 -74.4752       7 -75.0808       8 -75.0305       9 -74.6687      10 -75.0628
      11 -75.9805      12 -75.5162      13 -75.4415      14 -75.9549      15 -74.7737
      16 -74.4914      17 -75.2739      18 -75.1484      19 -74.6604      20 -75.0460
      21 -76.0107      22 -75.5167      23 -75.4253      24 -75.9592      25 -74.2783
      26 -74.4665      27 -75.2725      28 -75.0797      29 -74.6229      30 -75.0709
      31 -75.9821      32 -75.4973      33 -75.4378      34 -75.9579      35 -74.7813
      36 -74.5275      37 -75.0387      38 -75.0362      39 -74.6575      40 -74.9566
      41 -76.0008      42 -75.4940      43 -75.4359      44 -75.9574      45 -74.9350
      46 -74.5341      47 -75.2415      48 -75.1533      49 -74.6712      50 -75.0474
      51 -76.0064      52 -75.5016      53 -75.4314      54 -75.9692      55 -74.3041
      56 -74.4949      57 -74.9066      58 -75.0078      59 -74.6750      60 -75.0074
      61 -39.6081      62 -39.8030      63 -39.6066      64 -39.8051      65 -39.5943
      66 -39.7281      67 -39.6563      68 -39.7618      69 -39.6528      70 -39.6773
      71 -39.6116      72 -39.6860      73 -40.0111      74 -40.2307      75 -40.1630
      76 -40.3208      77 -40.0701      78 -40.2321      79 -39.9921      80 -40.1988
      81 -40.0740      82 -40.3186      83 -40.2331      84 -43.6509      85 -43.3672
      86 -43.3490      87 -43.5677      88 -43.6486      89 -43.3868      90 -43.3557
      91 -43.5803      92 -43.6294      93 -43.3877      94 -43.3309      95 -43.5626
      96 -43.6505      97 -43.4033      98 -43.3358      99 -43.5981     100 -43.6127
     101 -43.4058     102 -43.3434     103 -43.6034     104 -43.6151     105 -43.3678
     106 -43.3332     107 -43.5799     108 -40.7361     109 -40.9721     110 -40.7710
     111 -40.9455     112 -40.6039     113 -40.9728     114 -40.7356     115 -40.9716
     116 -40.6216     117 -40.9549     118 -40.6790     119 -40.9667
```

The point-charge model gives −0.049 eV for the images. Beyond 4.81 Å the 81 far atoms' potentials differ from the model's by +0.044 V, with a scatter of 0.053 V. So E_corr = −0.049 − (−2)(0.044) = +0.040 eV.

E_defect − E_perfect = −1502.9173 − (−1520.2515) = 17.334 eV.

With the second sampling of k the same atoms gave this.

```
   1 F= -.15035027E+04 E0= -.15035027E+04  d E =-.848991E-17
```

There the difference is −1503.5027 − (−1520.8689) = 17.366 eV. The error bar is √(0.032² + 0.105² + 0.001²), which is rounded to 0.11 eV.

Against the pure elements, with E_F = 0, E_f = 17.334 + (0.040) + (−8.562) + (−2)(1.204) = 6.40 ± 0.11 eV. It becomes 6.40 + (−2.72) = 3.69 eV when O-rich and 6.40 + (−0.71) = 5.69 eV when O-poor.

##### Its transition levels

Its lowest states cross where E_F = (6.40 − (5.64))/1 = 0.76 eV, from −1 to −2.

#### The Zn interstitial, from void 1

##### Charge +2

VASP printed this energy after each step of the relaxation, in eV, and then these last iterations.

```
   1 F= -.15337471E+04 E0= -.15337471E+04  d E =-.106596E-18
   1 F= -.15338723E+04 E0= -.15338723E+04  d E =-.153387E+04
   2 F= -.15339314E+04 E0= -.15339314E+04  d E =-.153393E+04
   3 F= -.15339420E+04 E0= -.15339420E+04  d E =-.153394E+04
   4 F= -.15339545E+04 E0= -.15339545E+04  d E =-.153395E+04
   5 F= -.15339564E+04 E0= -.15339564E+04  d E =-.153396E+04
   6 F= -.15339583E+04 E0= -.15339583E+04  d E =-.153396E+04
   7 F= -.15339588E+04 E0= -.15339588E+04  d E =-.153396E+04
   8 F= -.15339596E+04 E0= -.15339596E+04  d E =-.153396E+04
   1 F= -.15339597E+04 E0= -.15339597E+04  d E =-.287439E-17

       N       E                     dE             d eps       ncg     rms          rms(c)
...
DAV:   2    -0.153400062821E+04    0.21661E-01   -0.54590E-01  1208   0.219E+00    0.113E+00
DAV:   3    -0.153397209091E+04    0.28537E-01   -0.39608E-02  1304   0.796E-01    0.767E-01
DAV:   4    -0.153395788122E+04    0.14210E-01   -0.93576E-02  1392   0.116E+00    0.288E-01
DAV:   5    -0.153396146395E+04   -0.35827E-02   -0.50022E-02  1064   0.399E-01    0.333E-01
DAV:   6    -0.153395981425E+04    0.16497E-02   -0.17279E-02  1304   0.280E-01    0.122E-01
DAV:   7    -0.153395971066E+04    0.10359E-03   -0.20675E-03   976   0.122E-01
   1 F= -.15339597E+04 E0= -.15339597E+04  d E =-.287439E-17

  free  energy   TOTEN  =     -1533.95971066 eV
  energy  without entropy=    -1533.95971066  energy(sigma->0) =    -1533.95971066
```

At this charge every ion could keep its nominal one. It started from PET-MAD's structure, slightly shaken. In 10 steps F fell by 0.21 eV, E0 ended at −1533.9597 eV, and the largest force ended at 0.032 eV/Å. Its electrons are even in number, and this run had no unpaired spins. The relaxation and the second sampling of k took 25 min of wall time on 16 CPU cores.

Its atoms are O 1 to 60, Mg 61 to 72, Zn 73 to 85, Cd 86 to 109 and Ba 110 to 121. These are the relaxed atoms nearest to the defect, and any others that moved far.

| Atom | From the defect (Å) | Offset x, y, z (Å) | Moved (Å) |
|---|---|---|---|
| Zn85 (the defect's) | 0.00 | 0.00 0.00 0.00 |  |
| O10 | 2.02 | 0.01 −1.66 −1.16 | 0.22 |
| O25 | 2.02 | −0.01 1.67 1.14 | 0.23 |
| O57 | 2.24 | −1.65 −1.04 1.10 | 0.10 |
| O18 | 2.25 | 1.64 1.06 −1.11 | 0.10 |
| O27 | 2.25 | 1.63 −1.04 1.14 | 0.11 |
| O8 | 2.27 | −1.65 1.05 −1.15 | 0.10 |
| Zn74 | 2.50 | −1.93 −0.90 −1.31 | 0.30 |
| Zn76 | 2.51 | 1.93 −0.88 −1.34 | 0.35 |
| Zn77 | 2.51 | 1.91 0.91 1.35 | 0.26 |
| Zn83 | 2.53 | −1.93 0.90 1.37 | 0.27 |
| Mg63 | 2.57 | 0.00 2.17 −1.37 | 0.34 |
| Mg72 | 2.57 | −0.01 −2.15 1.41 | 0.29 |
| Zn73 | 3.91 | −1.74 0.92 −3.38 | 0.08 |

These pairs are much closer than any of their kind in the perfect crystal: Mg–Zn at 2.57 Å and Mg–Zn at 2.57 Å.

VASP's levels round the last filled one were these, in eV.

```
 k-point     1 :       0.2720    0.2700   -0.4580
  band No.  band energies     occupation
    468       1.6150      2.00000
    469       1.6248      2.00000
    470       1.7408      2.00000
    471       1.9382      2.00000
    472       1.9452      2.00000
    473       2.0406      2.00000
    474       3.6904      0.00000
    475       4.5681      0.00000
    476       5.2393      0.00000
    477       5.3075      0.00000
    478       5.5556      0.00000
    479       5.6908      0.00000
```

The mean potential at the atoms differs from the perfect cell's so that −0.020 eV is added to each, and the perfect cell's highest filled level, 1.848 eV, is taken away. The shares are from VASP's projections on the atoms.

| Band | Level (eV) | Filling | Atoms spanned | Largest shares |
|---|---|---|---|---|
| 473 | 0.17 | 1.00 | 51 | O32 3%, O43 3%, O42 3% |
| 474 | 1.82 | 0.00 | 68.4 | none above 3% |

VASP's potentials at the atoms were these, in eV.

```
       1 -75.5257       2 -75.0759       3 -75.0972       4 -75.5469       5 -75.2075
       6 -74.2738       7 -75.6908       8 -75.7436       9 -74.3162      10 -75.5489
      11 -75.5334      12 -75.0656      13 -75.0718      14 -75.5303      15 -75.4315
      16 -74.4542      17 -75.6370      18 -75.7425      19 -74.3109      20 -75.4114
      21 -75.5462      22 -75.0970      23 -75.0716      24 -75.5255      25 -75.5538
      26 -74.3170      27 -75.7539      28 -75.7142      29 -74.2770      30 -75.2175
      31 -75.5412      32 -75.0769      33 -75.0725      34 -75.5208      35 -75.2266
      36 -74.2701      37 -75.4446      38 -75.4134      39 -74.3071      40 -75.4337
      41 -75.5189      42 -75.0701      43 -75.0730      44 -75.5387      45 -75.4241
      46 -74.3091      47 -75.4303      48 -75.4616      49 -74.2714      50 -75.2310
      51 -75.5304      52 -75.0714      53 -75.0630      54 -75.5303      55 -75.3839
      56 -74.3073      57 -75.7579      58 -75.6468      59 -74.4584      60 -75.4469
      61 -39.9539      62 -39.9220      63 -40.0318      64 -39.8593      65 -39.9314
      66 -39.9825      67 -39.9564      68 -39.8574      69 -39.8702      70 -39.9796
      71 -39.8514      72 -40.0277      73 -40.5713      74 -40.8296      75 -40.5499
      76 -40.8203      77 -40.8169      78 -40.5878      79 -40.3957      80 -40.3985
      81 -40.4016      82 -40.4098      83 -40.7865      84 -40.5519      85 -41.5334
      86 -43.1808      87 -42.8235      88 -42.8342      89 -43.1521      90 -43.1289
      91 -42.8454      92 -42.8440      93 -43.1194      94 -43.1525      95 -42.8333
      96 -42.8236      97 -43.1799      98 -43.1186      99 -42.8555     100 -42.8353
     101 -43.1315     102 -43.1325     103 -42.8360     104 -42.8553     105 -43.1207
     106 -43.1246     107 -42.8427     108 -42.8443     109 -43.1308     110 -40.6246
     111 -40.6539     112 -40.5945     113 -40.6503     114 -40.6493     115 -40.6276
     116 -40.6093     117 -40.5311     118 -40.5417     119 -40.6142     120 -40.6500
     121 -40.5937
```

The point-charge model gives −0.049 eV for the images. Beyond 4.81 Å the 82 far atoms' potentials differ from the model's by −0.073 V, with a scatter of 0.049 V. So E_corr = −0.049 − (+2)(−0.073) = +0.097 eV.

E_defect − E_perfect = −1533.9597 − (−1520.2515) = −13.708 eV.

With the second sampling of k the same atoms gave this.

```
   1 F= -.15345718E+04 E0= -.15345718E+04  d E =-.170663E-37
```

There the difference is −1534.5719 − (−1520.8689) = −13.703 eV. The error bar is √(0.005² + 0.098² + 0.001²), which is rounded to 0.10 eV.

Against the pure elements, with E_F = 0, E_f = −13.708 + (0.097) − (−8.562) + (+2)(1.204) = −2.64 ± 0.10 eV. It becomes −2.64 − (−2.72) = 0.08 eV when O-rich and −2.64 − (−0.71) = −1.93 eV when O-poor.

##### Charge +1

VASP printed this energy after each step of the relaxation, in eV, and then these last iterations.

```
   1 F= -.15292674E+04 E0= -.15292621E+04  d E =-.106235E-01  mag=     0.2110
   1 F= -.15300703E+04 E0= -.15300694E+04  d E =-.153007E+04  mag=     0.9562
   2 F= -.15301820E+04 E0= -.15301810E+04  d E =-.153018E+04  mag=     0.9383
   3 F= -.15302419E+04 E0= -.15302408E+04  d E =-.153024E+04  mag=     0.9362
   4 F= -.15302512E+04 E0= -.15302502E+04  d E =-.153025E+04  mag=     0.9346
   5 F= -.15302545E+04 E0= -.15302534E+04  d E =-.153025E+04  mag=     0.9292
   6 F= -.15302559E+04 E0= -.15302549E+04  d E =-.153026E+04  mag=     0.9354
   7 F= -.15302561E+04 E0= -.15302551E+04  d E =-.153026E+04  mag=     0.9321
   8 F= -.15302569E+04 E0= -.15302558E+04  d E =-.153026E+04  mag=     0.9352
   9 F= -.15302573E+04 E0= -.15302563E+04  d E =-.153026E+04  mag=     0.9345
  10 F= -.15302578E+04 E0= -.15302567E+04  d E =-.153026E+04  mag=     0.9336
   1 F= -.15302583E+04 E0= -.15302572E+04  d E =-.208797E-02  mag=     0.9338

       N       E                     dE             d eps       ncg     rms          rms(c)
DAV:   1    -0.153027420219E+04   -0.15303E+04   -0.10087E+00  2152   0.210E+00    0.728E-01
DAV:   2    -0.153026581608E+04    0.83861E-02   -0.80633E-02  2568   0.860E-01    0.479E-01
DAV:   3    -0.153025947953E+04    0.63366E-02   -0.10211E-02  2168   0.276E-01    0.241E-01
DAV:   4    -0.153025820512E+04    0.12744E-02   -0.14894E-02  2640   0.366E-01    0.110E-01
DAV:   5    -0.153025840369E+04   -0.19857E-03   -0.41778E-03  2032   0.135E-01    0.113E-01
DAV:   6    -0.153025829006E+04    0.11363E-03   -0.13563E-03  1792   0.103E-01
   1 F= -.15302583E+04 E0= -.15302572E+04  d E =-.208797E-02  mag=     0.9338

  free  energy   TOTEN  =     -1530.25829006 eV
  energy  without entropy=    -1530.25620209  energy(sigma->0) =    -1530.25724608
```

It started from PET-MAD's structure, with the bonds round one or two ions bent to hold the extra charge, slightly shaken. In 12 steps F fell by 0.99 eV, E0 ended at −1530.2573 eV, and the largest force ended at 0.026 eV/Å. The cell's moment is 0.93 μB. The relaxation and the second sampling of k took 58 min of wall time on 16 CPU cores.

Its atoms are O 1 to 60, Mg 61 to 72, Zn 73 to 85, Cd 86 to 109 and Ba 110 to 121. These are the relaxed atoms nearest to the defect, and any others that moved far or hold much spin, with the moments that VASP found in their spheres.

| Atom | From the defect (Å) | Offset x, y, z (Å) | Moved (Å) | Moment (μB) |
|---|---|---|---|---|
| Zn85 (the defect's) | 0.00 | 0.00 0.00 0.00 |  | 0.00 |
| O10 | 2.02 | 0.01 −1.65 −1.16 | 0.23 | 0.00 |
| O25 | 2.02 | −0.01 1.67 1.14 | 0.24 | 0.00 |
| O57 | 2.23 | −1.65 −1.04 1.09 | 0.10 | 0.00 |
| O18 | 2.24 | 1.64 1.06 −1.11 | 0.10 | 0.00 |
| O27 | 2.24 | 1.63 −1.03 1.15 | 0.12 | 0.00 |
| O8 | 2.27 | −1.65 1.05 −1.15 | 0.10 | 0.00 |
| Zn74 | 2.50 | −1.93 −0.90 −1.31 | 0.30 | 0.00 |
| Zn77 | 2.51 | 1.91 0.92 1.35 | 0.26 | 0.00 |
| Zn76 | 2.51 | 1.93 −0.88 −1.35 | 0.35 | 0.00 |
| Zn83 | 2.53 | −1.93 0.90 1.37 | 0.27 | 0.00 |
| Mg63 | 2.57 | 0.00 2.17 −1.38 | 0.34 | 0.00 |
| Mg72 | 2.57 | −0.02 −2.14 1.41 | 0.29 | 0.00 |
| O15 | 3.91 | 0.00 1.93 −3.40 | 0.03 | 0.00 |

These pairs are much closer than any of their kind in the perfect crystal: Mg–Zn at 2.57 Å and Mg–Zn at 2.57 Å.

VASP's levels round the last filled one were these, in eV.

```
 spin component 1
 k-point     1 :       0.2720    0.2700   -0.4580
  band No.  band energies     occupation
    469       1.6549      1.00000
    470       1.8055      1.00000
    471       1.9943      1.00000
    472       2.0065      1.00000
    473       2.0992      1.00000
    474       3.7189      0.96689
    475       4.5321      0.00000
    476       5.2673      0.00000
    477       5.3384      0.00000
    478       5.5086      0.00000
    479       5.7044      0.00000
    480       5.7722      0.00000
 spin component 2
 k-point     1 :       0.2720    0.2700   -0.4580
  band No.  band energies     occupation
    468       1.6435      1.00000
    469       1.6879      1.00000
    470       1.8225      1.00000
    471       2.0195      1.00000
    472       2.0282      1.00000
    473       2.1154      1.00000
    474       3.7709      0.03311
    475       4.5485      0.00000
    476       5.3140      0.00000
    477       5.3794      0.00000
    478       5.5273      0.00000
    479       5.7293      0.00000
```

The mean potential at the atoms differs from the perfect cell's so that −0.020 eV is added to each, and the perfect cell's highest filled level, 1.848 eV, is taken away. The shares are from VASP's projections on the atoms.

| Spin | Band | Level (eV) | Filling | Atoms spanned | Largest shares |
|---|---|---|---|---|---|
| up | 471 | 0.13 | 1.00 | 44.5 | O12 4%, O53 4%, O22 4% |
| up | 472 | 0.14 | 1.00 | 39.8 | O14 4%, O51 4%, O52 4% |
| up | 473 | 0.23 | 1.00 | 50.1 | O43 3%, O1 3%, O32 3% |
| up | 474 | 1.85 | 0.97 | 68.3 | none above 3% |
| up | 475 | 2.66 | 0.00 | 94.6 | none above 3% |
| down | 471 | 0.15 | 1.00 | 38.9 | O12 5%, O53 5%, O22 4% |
| down | 472 | 0.16 | 1.00 | 36.7 | O13 5%, O52 5%, O51 5% |
| down | 473 | 0.25 | 1.00 | 50.2 | O32 3%, O43 3%, O24 3% |
| down | 474 | 1.90 | 0.03 | 68.3 | none above 3% |

The orbital that holds the electron, or part of it, spans 68.3 atoms and lies near the conduction band's edge, so the electron has gone to the band. From this start the defect doesn't localise that carrier, so this isn't counted as a charge state of its own. The carrier is taken as free, which leaves out any weaker binding.

##### Charge 0

VASP printed this energy after each step of the relaxation, in eV, and then these last iterations.

```
   1 F= -.15260593E+04 E0= -.15260593E+04  d E =-.847584E-22
   1 F= -.15260539E+04 E0= -.15260539E+04  d E =-.152605E+04
   2 F= -.15264115E+04 E0= -.15264115E+04  d E =-.152641E+04
   3 F= -.15264441E+04 E0= -.15264441E+04  d E =-.152644E+04
   4 F= -.15264792E+04 E0= -.15264792E+04  d E =-.152648E+04
   5 F= -.15264784E+04 E0= -.15264784E+04  d E =-.152648E+04
   6 F= -.15264829E+04 E0= -.15264829E+04  d E =-.152648E+04
   7 F= -.15264832E+04 E0= -.15264832E+04  d E =-.152648E+04
   8 F= -.15264845E+04 E0= -.15264845E+04  d E =-.152648E+04
   1 F= -.15264847E+04 E0= -.15264847E+04  d E =-.328771E-34

       N       E                     dE             d eps       ncg     rms          rms(c)
...
DAV:   2    -0.152650550856E+04    0.29783E-01   -0.25352E-01  1256   0.159E+00    0.932E-01
DAV:   3    -0.152648754713E+04    0.17961E-01   -0.36944E-02  1192   0.565E-01    0.538E-01
DAV:   4    -0.152648456200E+04    0.29851E-02   -0.42062E-02  1400   0.581E-01    0.215E-01
DAV:   5    -0.152648478590E+04   -0.22389E-03   -0.10226E-02  1120   0.219E-01    0.156E-01
DAV:   6    -0.152648467217E+04    0.11372E-03   -0.39666E-03  1160   0.149E-01    0.753E-02
DAV:   7    -0.152648465989E+04    0.12286E-04   -0.52385E-04   592   0.723E-02
   1 F= -.15264847E+04 E0= -.15264847E+04  d E =-.328771E-34

  free  energy   TOTEN  =     -1526.48465989 eV
  energy  without entropy=    -1526.48465989  energy(sigma->0) =    -1526.48465989
```

It started from PET-MAD's structure, slightly shaken. In 10 steps F fell by 0.43 eV, E0 ended at −1526.4847 eV, and the largest force ended at 0.037 eV/Å. Its electrons are even in number, and this run had no unpaired spins. The relaxation and the second sampling of k took 29 min of wall time on 16 CPU cores.

Its atoms are O 1 to 60, Mg 61 to 72, Zn 73 to 85, Cd 86 to 109 and Ba 110 to 121. These are the relaxed atoms nearest to the defect, and any others that moved far.

| Atom | From the defect (Å) | Offset x, y, z (Å) | Moved (Å) |
|---|---|---|---|
| Zn85 (the defect's) | 0.00 | 0.00 0.00 0.00 |  |
| O25 | 2.02 | −0.01 1.66 1.14 | 0.24 |
| O10 | 2.02 | 0.01 −1.65 −1.16 | 0.24 |
| O57 | 2.23 | −1.65 −1.04 1.10 | 0.10 |
| O18 | 2.24 | 1.64 1.05 −1.11 | 0.10 |
| O27 | 2.24 | 1.63 −1.03 1.14 | 0.11 |
| O8 | 2.26 | −1.64 1.05 −1.15 | 0.10 |
| Zn74 | 2.50 | −1.92 −0.91 −1.31 | 0.30 |
| Zn76 | 2.51 | 1.92 −0.89 −1.34 | 0.34 |
| Zn77 | 2.51 | 1.91 0.92 1.35 | 0.25 |
| Zn83 | 2.53 | −1.92 0.91 1.37 | 0.27 |
| Mg63 | 2.57 | 0.00 2.16 −1.38 | 0.34 |
| Mg72 | 2.57 | −0.01 −2.14 1.42 | 0.29 |
| O15 | 3.91 | 0.01 1.92 −3.40 | 0.03 |

These pairs are much closer than any of their kind in the perfect crystal: Mg–Zn at 2.57 Å and Mg–Zn at 2.57 Å.

VASP's levels round the last filled one were these, in eV.

```
 k-point     1 :       0.2720    0.2700   -0.4580
  band No.  band energies     occupation
    469       1.7131      2.00000
    470       1.8671      2.00000
    471       2.0518      2.00000
    472       2.0645      2.00000
    473       2.1499      2.00000
    474       3.7772      2.00000
    475       4.5140      0.00000
    476       5.3182      0.00000
    477       5.3868      0.00000
    478       5.4933      0.00000
    479       5.7377      0.00000
    480       5.8043      0.00000
```

The mean potential at the atoms differs from the perfect cell's so that −0.020 eV is added to each, and the perfect cell's highest filled level, 1.848 eV, is taken away. The shares are from VASP's projections on the atoms.

| Band | Level (eV) | Filling | Atoms spanned | Largest shares |
|---|---|---|---|---|
| 471 | 0.18 | 1.00 | 45.9 | O53 4%, O12 4%, O54 3% |
| 472 | 0.20 | 1.00 | 40.1 | O51 4%, O14 4%, O52 4% |
| 473 | 0.28 | 1.00 | 50.2 | O32 3%, O1 3%, O24 3% |
| 474 | 1.91 | 1.00 | 68.3 | none above 3% |
| 475 | 2.65 | 0.00 | 93.8 | none above 3% |

The orbital that holds the electron, or part of it, spans 68.3 atoms and lies near the conduction band's edge, so the electron has gone to the band. From this start the defect doesn't localise that carrier, so this isn't counted as a charge state of its own. The carrier is taken as free, which leaves out any weaker binding.

##### Its transition levels

Only charge +2 counts as a state of its own, so no level is found.

#### The Zn-on-Ba antisite, on site Ba1

##### Charge 0

VASP printed this energy after each step of the relaxation, in eV, and then these last iterations.

```
   1 F= -.14979637E+04 E0= -.14979637E+04  d E =-.390030E-33
   1 F= -.14980178E+04 E0= -.14980178E+04  d E =-.149802E+04
   2 F= -.14980709E+04 E0= -.14980709E+04  d E =-.149807E+04
   3 F= -.14980817E+04 E0= -.14980817E+04  d E =-.149808E+04
   4 F= -.14980899E+04 E0= -.14980899E+04  d E =-.149809E+04
   5 F= -.14980936E+04 E0= -.14980936E+04  d E =-.149809E+04
   6 F= -.14980956E+04 E0= -.14980956E+04  d E =-.149810E+04
   7 F= -.14980961E+04 E0= -.14980961E+04  d E =-.149810E+04
   8 F= -.14980973E+04 E0= -.14980973E+04  d E =-.149810E+04
   1 F= -.14980975E+04 E0= -.14980975E+04  d E =-.292583E-25

       N       E                     dE             d eps       ncg     rms          rms(c)
...
DAV:   2    -0.149811745468E+04    0.28896E-01   -0.21336E-01  1052   0.138E+00    0.852E-01
DAV:   3    -0.149810041430E+04    0.17040E-01   -0.28405E-02  1120   0.484E-01    0.488E-01
DAV:   4    -0.149809728597E+04    0.31283E-02   -0.39147E-02  1240   0.491E-01    0.191E-01
DAV:   5    -0.149809751915E+04   -0.23318E-03   -0.97089E-03  1136   0.214E-01    0.139E-01
DAV:   6    -0.149809751172E+04    0.74359E-05   -0.28355E-03   976   0.156E-01    0.645E-02
DAV:   7    -0.149809748253E+04    0.29187E-04   -0.42732E-04   576   0.718E-02
   1 F= -.14980975E+04 E0= -.14980975E+04  d E =-.292583E-25

  free  energy   TOTEN  =     -1498.09748253 eV
  energy  without entropy=    -1498.09748253  energy(sigma->0) =    -1498.09748253
```

At this charge every ion could keep its nominal one. It started from PET-MAD's structure, slightly shaken. In 10 steps F fell by 0.13 eV, E0 ended at −1498.0975 eV, and the largest force ended at 0.036 eV/Å. Its electrons are even in number, and this run had no unpaired spins. The relaxation and the second sampling of k took 16 min of wall time on 16 CPU cores.

Its atoms are O 1 to 60, Mg 61 to 72, Zn 73 to 85, Cd 86 to 109 and Ba 110 to 120. These are the relaxed atoms nearest to the defect, and any others that moved far.

| Atom | From the defect (Å) | Offset x, y, z (Å) | Moved (Å) |
|---|---|---|---|
| Zn85 (the defect's) | 0.00 | 0.00 0.00 0.00 | 0.80 |
| O26 | 1.94 | 0.50 −0.17 1.86 | 0.60 |
| O16 | 1.95 | 0.55 −0.17 −1.86 | 0.52 |
| O23 | 2.22 | 0.94 2.01 0.03 | 0.11 |
| O25 | 2.46 | 0.92 −2.28 0.01 | 0.03 |
| Ba114 | 2.91 | 2.91 −0.07 0.04 | 0.24 |
| Mg63 | 3.12 | 0.86 −2.18 −2.07 | 0.13 |
| Cd93 | 3.14 | 0.93 2.07 −2.17 | 0.04 |
| Cd97 | 3.16 | 0.91 2.01 2.26 | 0.04 |
| Mg65 | 3.18 | 0.86 −2.14 2.18 | 0.15 |
| O53 | 3.28 | −2.48 2.14 0.05 | 0.06 |
| Zn83 | 3.33 | −0.85 −3.22 0.12 | 0.08 |
| O55 | 3.45 | −2.59 −2.28 0.05 | 0.07 |
| O6 | 3.58 | −2.74 −0.18 −2.30 | 0.22 |

These pairs are much closer than any of their kind in the perfect crystal: Cd–Zn at 3.14 Å and Cd–Zn at 3.16 Å.

VASP's levels round the last filled one were these, in eV.

```
 k-point     1 :       0.2720    0.2700   -0.4580
  band No.  band energies     occupation
    464       1.5577      2.00000
    465       1.5666      2.00000
    466       1.6214      2.00000
    467       1.6617      2.00000
    468       1.7250      2.00000
    469       1.7775      2.00000
    470       3.3269      0.00000
    471       4.3633      0.00000
    472       4.8806      0.00000
    473       4.9531      0.00000
    474       5.2906      0.00000
    475       5.4362      0.00000
```

The mean potential at the atoms differs from the perfect cell's so that +0.095 eV is added to each, and the perfect cell's highest filled level, 1.848 eV, is taken away. The shares are from VASP's projections on the atoms.

| Band | Level (eV) | Filling | Atoms spanned | Largest shares |
|---|---|---|---|---|
| 469 | 0.03 | 1.00 | 47.4 | O57 4%, O58 4%, O37 4% |
| 470 | 1.57 | 0.00 | 69 | none above 3% |

E_defect − E_perfect = −1498.0975 − (−1520.2515) = 22.154 eV.

With the second sampling of k the same atoms gave this.

```
   1 F= -.14986295E+04 E0= -.14986295E+04  d E =-.935145E-17
```

There the difference is −1498.6295 − (−1520.8689) = 22.239 eV. The error bar is √(0.085² + 0.001²), which is rounded to 0.09 eV.

Against the pure elements, with E_F = 0, E_f = 22.154 + (−26.193) − (−8.562) = 4.52 ± 0.09 eV. It becomes 4.52 + (−5.15) − (−2.72) = 2.09 eV when O-rich and 4.52 + (−3.07) − (−0.71) = 2.16 eV when O-poor.

##### Charge −1

VASP printed this energy after each step of the relaxation, in eV, and then these last iterations.

```
   1 F= -.14928517E+04 E0= -.14928517E+04  d E =-.215477E-28  mag=     1.0000
   1 F= -.14934229E+04 E0= -.14934229E+04  d E =-.149342E+04  mag=     0.9996
   2 F= -.14935653E+04 E0= -.14935653E+04  d E =-.149357E+04  mag=     1.0006
   3 F= -.14936671E+04 E0= -.14936671E+04  d E =-.149367E+04  mag=     1.0001
   4 F= -.14939856E+04 E0= -.14939856E+04  d E =-.149399E+04  mag=     0.9991
   5 F= -.14943197E+04 E0= -.14943187E+04  d E =-.149432E+04  mag=     0.9361
   6 F= -.14943869E+04 E0= -.14943858E+04  d E =-.149439E+04  mag=     0.9236
   7 F= -.14947264E+04 E0= -.14947253E+04  d E =-.149473E+04  mag=     0.9338
   8 F= -.14948835E+04 E0= -.14948824E+04  d E =-.149488E+04  mag=     0.9297
   9 F= -.14949844E+04 E0= -.14949834E+04  d E =-.149498E+04  mag=     0.9329
  10 F= -.14950136E+04 E0= -.14950125E+04  d E =-.149501E+04  mag=     0.9322
  11 F= -.14950243E+04 E0= -.14950232E+04  d E =-.149502E+04  mag=     0.9336
  12 F= -.14950346E+04 E0= -.14950336E+04  d E =-.149503E+04  mag=     0.9315
  13 F= -.14950387E+04 E0= -.14950376E+04  d E =-.149504E+04  mag=     0.9311
  14 F= -.14950434E+04 E0= -.14950423E+04  d E =-.149504E+04  mag=     0.9309
  15 F= -.14950488E+04 E0= -.14950478E+04  d E =-.149505E+04  mag=     0.9327
  16 F= -.14950576E+04 E0= -.14950566E+04  d E =-.149506E+04  mag=     0.9384
  17 F= -.14950823E+04 E0= -.14950813E+04  d E =-.149508E+04  mag=     0.9369
  18 F= -.14950713E+04 E0= -.14950704E+04  d E =-.149507E+04  mag=     0.9399
  19 F= -.14951342E+04 E0= -.14951332E+04  d E =-.149513E+04  mag=     0.9347
  20 F= -.14951720E+04 E0= -.14951710E+04  d E =-.149517E+04  mag=     0.9378
  21 F= -.14952009E+04 E0= -.14952000E+04  d E =-.149520E+04  mag=     0.9400
  22 F= -.14952019E+04 E0= -.14952009E+04  d E =-.149520E+04  mag=     0.9404
  23 F= -.14952127E+04 E0= -.14952117E+04  d E =-.149521E+04  mag=     0.9396
  24 F= -.14952139E+04 E0= -.14952129E+04  d E =-.149521E+04  mag=     0.9385
   1 F= -.14952157E+04 E0= -.14952148E+04  d E =-.196689E-02  mag=     0.9383

       N       E                     dE             d eps       ncg     rms          rms(c)
...
DAV:   2    -0.149524752655E+04    0.52044E-01   -0.30891E-01  2192   0.160E+00    0.106E+00
DAV:   3    -0.149521730948E+04    0.30217E-01   -0.60951E-02  2024   0.627E-01    0.455E-01
DAV:   4    -0.149521604849E+04    0.12610E-02   -0.54841E-02  2472   0.486E-01    0.249E-01
DAV:   5    -0.149521592324E+04    0.12525E-03   -0.94690E-03  2200   0.204E-01    0.180E-01
DAV:   6    -0.149521582793E+04    0.95308E-04   -0.30943E-03  2096   0.140E-01    0.867E-02
DAV:   7    -0.149521574627E+04    0.81656E-04   -0.49887E-04  1224   0.692E-02
   1 F= -.14952157E+04 E0= -.14952148E+04  d E =-.196689E-02  mag=     0.9383

  free  energy   TOTEN  =     -1495.21574627 eV
  energy  without entropy=    -1495.21377938  energy(sigma->0) =    -1495.21476283
```

It started from the perfect crystal's positions, with the bonds round one or two ions bent to hold the extra charge, slightly shaken. In 26 steps F fell by 2.36 eV, E0 ended at −1495.2148 eV, and the largest force ended at 0.034 eV/Å. The cell's moment is 0.94 μB. The relaxation and the second sampling of k took 69 min of wall time on 16 CPU cores.

Its atoms are O 1 to 60, Mg 61 to 72, Zn 73 to 85, Cd 86 to 109 and Ba 110 to 120. These are the relaxed atoms nearest to the defect, and any others that moved far or hold much spin, with the moments that VASP found in their spheres.

| Atom | From the defect (Å) | Offset x, y, z (Å) | Moved (Å) | Moment (μB) |
|---|---|---|---|---|
| Zn85 (the defect's) | 0.00 | 0.00 0.00 0.00 | 1.03 | 0.01 |
| O56 | 1.92 | −1.57 −0.39 1.02 | 0.44 | 0.01 |
| O23 | 1.96 | 1.02 1.43 −0.86 | 0.70 | 0.01 |
| O26 | 2.01 | 1.52 −0.42 1.25 | 0.03 | 0.01 |
| Cd97 | 2.79 | 1.57 1.89 1.31 | 0.09 | 0.01 |
| Cd109 | 3.01 | −1.96 1.89 1.28 | 0.07 | 0.01 |
| O53 | 3.01 | −2.08 1.97 −0.93 | 0.17 | 0.01 |
| O25 | 3.12 | 1.58 −2.49 −1.02 | 0.05 | 0.00 |
| Mg65 | 3.14 | 1.55 −2.41 1.26 | 0.06 | 0.00 |
| Mg71 | 3.26 | −1.87 −2.39 1.20 | 0.13 | 0.00 |
| O55 | 3.36 | −1.96 −2.54 −1.01 | 0.05 | 0.00 |
| Ba114 | 3.38 | 3.21 −0.31 −1.01 | 0.08 | 0.00 |
| Zn83 | 3.54 | −0.17 −3.41 −0.95 | 0.09 | 0.00 |
| Cd108 | 3.55 | −0.27 3.41 −0.94 | 0.09 | 0.01 |

These pairs are much closer than any of their kind in the perfect crystal: Cd–Zn at 2.79 Å and Cd–Zn at 3.01 Å.

VASP's levels round the last filled one were these, in eV.

```
 spin component 1
 k-point     1 :       0.2720    0.2700   -0.4580
  band No.  band energies     occupation
    465       1.5941      1.00000
    466       1.6104      1.00000
    467       1.6542      1.00000
    468       1.7093      1.00000
    469       1.7424      1.00000
    470       3.2581      0.96920
    471       4.3495      0.00000
    472       4.7649      0.00000
    473       4.9124      0.00000
    474       5.3572      0.00000
    475       5.4170      0.00000
    476       5.5322      0.00000
 spin component 2
 k-point     1 :       0.2720    0.2700   -0.4580
  band No.  band energies     occupation
    464       1.5222      1.00000
    465       1.6020      1.00000
    466       1.6331      1.00000
    467       1.6769      1.00000
    468       1.7177      1.00000
    469       1.7551      1.00000
    470       3.3110      0.03080
    471       4.3754      0.00000
    472       4.8117      0.00000
    473       4.9539      0.00000
    474       5.3861      0.00000
    475       5.4462      0.00000
```

The mean potential at the atoms differs from the perfect cell's so that +0.095 eV is added to each, and the perfect cell's highest filled level, 1.848 eV, is taken away. The shares are from VASP's projections on the atoms.

| Spin | Band | Level (eV) | Filling | Atoms spanned | Largest shares |
|---|---|---|---|---|---|
| up | 470 | 1.51 | 0.97 | 68.3 | none above 3% |
| up | 471 | 2.60 | 0.00 | 73.3 | Zn85 3% |
| down | 469 | 0.00 | 1.00 | 70.3 | O22 3%, O12 3% |
| down | 470 | 1.56 | 0.03 | 68.3 | none above 3% |

The orbital that holds the electron, or part of it, spans 68.3 atoms and lies near the conduction band's edge, so the electron has gone to the band. From this start the defect doesn't localise that carrier, so this isn't counted as a charge state of its own. The carrier is taken as free, which leaves out any weaker binding.

##### Its transition levels

Only charge 0 counts as a state of its own, so no level is found.

#### The Zn-on-Mg antisite, on site Mg1

##### Charge 0

VASP printed this energy after each step of the relaxation, in eV, and then these last iterations.

```
   1 F= -.15220966E+04 E0= -.15220966E+04  d E =-.291138E-23
   1 F= -.15221678E+04 E0= -.15221678E+04  d E =-.152217E+04
   2 F= -.15221788E+04 E0= -.15221788E+04  d E =-.152218E+04
   3 F= -.15221845E+04 E0= -.15221845E+04  d E =-.152218E+04
   4 F= -.15221857E+04 E0= -.15221857E+04  d E =-.152219E+04
   5 F= -.15221860E+04 E0= -.15221860E+04  d E =-.152219E+04
   1 F= -.15221862E+04 E0= -.15221862E+04  d E =-.273513E-19

       N       E                     dE             d eps       ncg     rms          rms(c)
DAV:   1    -0.152219748262E+04   -0.15222E+04   -0.54687E-01  1072   0.157E+00    0.594E-01
DAV:   2    -0.152219087165E+04    0.66110E-02   -0.52512E-02  1176   0.704E-01    0.371E-01
DAV:   3    -0.152218701070E+04    0.38610E-02   -0.66496E-03  1112   0.242E-01    0.212E-01
DAV:   4    -0.152218611090E+04    0.89981E-03   -0.90071E-03  1184   0.270E-01    0.894E-02
DAV:   5    -0.152218622122E+04   -0.11033E-03   -0.27184E-03  1064   0.114E-01    0.728E-02
DAV:   6    -0.152218618961E+04    0.31617E-04   -0.76154E-04   720   0.966E-02
   1 F= -.15221862E+04 E0= -.15221862E+04  d E =-.273513E-19

  free  energy   TOTEN  =     -1522.18618961 eV
  energy  without entropy=    -1522.18618961  energy(sigma->0) =    -1522.18618961
```

At this charge every ion could keep its nominal one. It started from PET-MAD's structure, slightly shaken. In 7 steps F fell by 0.09 eV, E0 ended at −1522.1862 eV, and the largest force ended at 0.021 eV/Å. Its electrons are even in number, and this run had no unpaired spins. The relaxation and the second sampling of k took 25 min of wall time on 16 CPU cores.

Its atoms are O 1 to 60, Mg 61 to 71, Zn 72 to 84, Cd 85 to 108 and Ba 109 to 120. These are the relaxed atoms nearest to the defect, and any others that moved far.

| Atom | From the defect (Å) | Offset x, y, z (Å) | Moved (Å) |
|---|---|---|---|
| Zn82 (the defect's) | 0.00 | 0.00 0.00 0.00 | 0.05 |
| O56 | 1.96 | 0.00 1.96 −0.07 | 0.02 |
| O48 | 1.97 | −1.71 −0.96 −0.12 | 0.02 |
| O58 | 1.97 | 1.72 −0.95 −0.11 | 0.02 |
| O35 | 2.23 | 0.00 −0.15 2.22 | 0.09 |
| O55 | 2.44 | 0.01 −0.15 −2.44 | 0.08 |
| Zn78 | 3.05 | 1.73 −1.16 2.22 | 0.02 |
| Zn74 | 3.05 | −1.73 −1.16 2.22 | 0.01 |
| Zn83 | 3.08 | 1.72 −1.15 −2.29 | 0.02 |
| Zn80 | 3.09 | −1.71 −1.15 −2.30 | 0.04 |
| Zn84 | 3.39 | 1.73 −2.92 −0.03 | 0.01 |
| Zn81 | 3.39 | −1.72 −2.92 −0.04 | 0.02 |
| Ba111 | 3.46 | −1.73 2.05 2.18 | 0.01 |
| Mg69 | 3.46 | −3.46 −0.03 −0.06 | 0.02 |

VASP's levels round the last filled one were these, in eV.

```
 k-point     1 :       0.2720    0.2700   -0.4580
  band No.  band energies     occupation
    468       1.6068      2.00000
    469       1.6297      2.00000
    470       1.7255      2.00000
    471       1.7403      2.00000
    472       1.7925      2.00000
    473       1.8402      2.00000
    474       3.4421      0.00000
    475       4.4913      0.00000
    476       4.9935      0.00000
    477       5.0618      0.00000
    478       5.4957      0.00000
    479       5.5787      0.00000
```

The mean potential at the atoms differs from the perfect cell's so that +0.020 eV is added to each, and the perfect cell's highest filled level, 1.848 eV, is taken away. The shares are from VASP's projections on the atoms.

| Band | Level (eV) | Filling | Atoms spanned | Largest shares |
|---|---|---|---|---|
| 473 | 0.01 | 1.00 | 71.2 | O33 3%, O53 3% |
| 474 | 1.61 | 0.00 | 69.5 | none above 3% |

E_defect − E_perfect = −1522.1862 − (−1520.2515) = −1.935 eV.

With the second sampling of k the same atoms gave this.

```
   1 F= -.15228063E+04 E0= -.15228063E+04  d E =-.662246E-41
```

There the difference is −1522.8063 − (−1520.8689) = −1.937 eV. The error bar is √(0.003² + 0.000²), which is rounded to 0.01 eV.

Against the pure elements, with E_F = 0, E_f = −1.935 + (−4.028) − (−8.562) = 2.60 ± 0.01 eV. It becomes 2.60 + (−5.52) − (−2.72) = −0.20 eV when O-rich and 2.60 + (−3.48) − (−0.71) = −0.17 eV when O-poor.

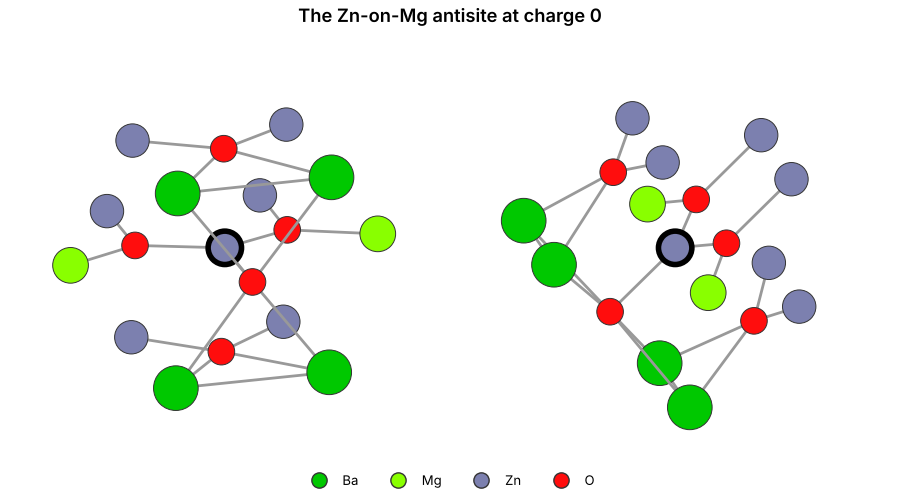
The relaxed atoms within 3.6 Å of the Zn-on-Mg antisite at charge 0, in two views. The defect's own atom has a thick black ring. No atom here has moved over 0.1 Å.

##### Charge −1

VASP printed this energy after each step of the relaxation, in eV, and then these last iterations.

```
   1 F= -.15182214E+04 E0= -.15182201E+04  d E =-.255830E-02  mag=     0.9180
   1 F= -.15186124E+04 E0= -.15186114E+04  d E =-.151861E+04  mag=     0.9300
   2 F= -.15187000E+04 E0= -.15186990E+04  d E =-.151870E+04  mag=     0.9371
   3 F= -.15187376E+04 E0= -.15187366E+04  d E =-.151874E+04  mag=     0.9301
   4 F= -.15187396E+04 E0= -.15187385E+04  d E =-.151874E+04  mag=     0.9322
   5 F= -.15187401E+04 E0= -.15187391E+04  d E =-.151874E+04  mag=     0.9337
   6 F= -.15187416E+04 E0= -.15187406E+04  d E =-.151874E+04  mag=     0.9334
   7 F= -.15187418E+04 E0= -.15187407E+04  d E =-.151874E+04  mag=     0.9323
   8 F= -.15187424E+04 E0= -.15187413E+04  d E =-.151874E+04  mag=     0.9325
   1 F= -.15187424E+04 E0= -.15187413E+04  d E =-.210362E-02  mag=     0.9330

       N       E                     dE             d eps       ncg     rms          rms(c)
...
DAV:   5    -0.151874470685E+04   -0.77437E-03   -0.23922E-02  2064   0.309E-01    0.231E-01
DAV:   6    -0.151874349352E+04    0.12133E-02   -0.81416E-03  2280   0.235E-01    0.829E-02
DAV:   7    -0.151874289837E+04    0.59514E-03   -0.91196E-04  1520   0.155E-01    0.600E-02
DAV:   8    -0.151874237381E+04    0.52456E-03   -0.24381E-03  1792   0.197E-01    0.420E-02
DAV:   9    -0.151874249739E+04   -0.12357E-03   -0.27730E-03  2096   0.117E-01    0.961E-02
DAV:  10    -0.151874239640E+04    0.10098E-03   -0.42654E-04  1136   0.600E-02
   1 F= -.15187424E+04 E0= -.15187413E+04  d E =-.210362E-02  mag=     0.9330

  free  energy   TOTEN  =     -1518.74239640 eV
  energy  without entropy=    -1518.74029278  energy(sigma->0) =    -1518.74134459
```

It started from the perfect crystal's positions, with the bonds round one or two ions bent to hold the extra charge, slightly shaken. In 10 steps F fell by 0.52 eV, E0 ended at −1518.7413 eV, and the largest force ended at 0.027 eV/Å. The cell's moment is 0.93 μB. The relaxation and the second sampling of k took 32 min of wall time on 16 CPU cores.

Its atoms are O 1 to 60, Mg 61 to 71, Zn 72 to 84, Cd 85 to 108 and Ba 109 to 120. These are the relaxed atoms nearest to the defect, and any others that moved far or hold much spin, with the moments that VASP found in their spheres.

| Atom | From the defect (Å) | Offset x, y, z (Å) | Moved (Å) | Moment (μB) |
|---|---|---|---|---|
| Zn82 (the defect's) | 0.00 | 0.00 0.00 0.00 | 0.05 | 0.00 |
| O56 | 1.95 | 0.00 1.95 −0.07 | 0.01 | 0.01 |
| O48 | 1.97 | −1.71 −0.96 −0.11 | 0.02 | 0.00 |
| O58 | 1.97 | 1.72 −0.96 −0.11 | 0.02 | 0.00 |
| O35 | 2.23 | 0.00 −0.16 2.22 | 0.09 | 0.00 |
| O55 | 2.44 | 0.01 −0.15 −2.43 | 0.08 | 0.00 |
| Zn78 | 3.05 | 1.73 −1.16 2.23 | 0.01 | 0.00 |
| Zn74 | 3.05 | −1.73 −1.16 2.23 | 0.02 | 0.00 |
| Zn83 | 3.08 | 1.72 −1.15 −2.28 | 0.02 | 0.00 |
| Zn80 | 3.08 | −1.71 −1.15 −2.29 | 0.03 | 0.00 |
| Zn81 | 3.39 | −1.72 −2.93 −0.03 | 0.01 | 0.00 |
| Zn84 | 3.39 | 1.73 −2.92 −0.03 | 0.01 | 0.00 |
| Mg69 | 3.46 | −3.46 −0.04 −0.05 | 0.02 | 0.00 |
| Ba111 | 3.46 | −1.73 2.05 2.19 | 0.00 | 0.00 |

VASP's levels round the last filled one were these, in eV.

```
 spin component 1
 k-point     1 :       0.2720    0.2700   -0.4580
  band No.  band energies     occupation
    469       1.6212      1.00000
    470       1.7117      1.00000
    471       1.7647      1.00000
    472       1.7787      1.00000
    473       1.8706      1.00000
    474       3.4525      0.96659
    475       4.4730      0.00000
    476       5.0025      0.00000
    477       5.0741      0.00000
    478       5.5004      0.00000
    479       5.5830      0.00000
    480       5.6573      0.00000
 spin component 2
 k-point     1 :       0.2720    0.2700   -0.4580
  band No.  band energies     occupation
    468       1.5522      1.00000
    469       1.6331      1.00000
    470       1.7145      1.00000
    471       1.7860      1.00000
    472       1.8036      1.00000
    473       1.8874      1.00000
    474       3.5044      0.03341
    475       4.4964      0.00000
    476       5.0491      0.00000
    477       5.1148      0.00000
    478       5.5259      0.00000
    479       5.6062      0.00000
```

The mean potential at the atoms differs from the perfect cell's so that +0.018 eV is added to each, and the perfect cell's highest filled level, 1.848 eV, is taken away. The shares are from VASP's projections on the atoms.

| Spin | Band | Level (eV) | Filling | Atoms spanned | Largest shares |
|---|---|---|---|---|---|
| up | 474 | 1.62 | 0.97 | 69 | none above 3% |
| up | 475 | 2.64 | 0.00 | 78.9 | Cd108 3% |
| down | 473 | 0.06 | 1.00 | 55.4 | O3 3%, O43 3%, O53 3% |
| down | 474 | 1.67 | 0.03 | 69.1 | none above 3% |

The orbital that holds the electron, or part of it, spans 69 atoms and lies near the conduction band's edge, so the electron has gone to the band. From this start the defect doesn't localise that carrier, so this isn't counted as a charge state of its own. The carrier is taken as free, which leaves out any weaker binding.

##### Its transition levels

Only charge 0 counts as a state of its own, so no level is found.

#### The Zn-on-Cd antisite, on site Cd1

##### Charge 0

VASP printed this energy after each step of the relaxation, in eV, and then these last iterations.

```
   1 F= -.15095510E+04 E0= -.15095510E+04  d E =-.762426E-31
   1 F= -.15096033E+04 E0= -.15096033E+04  d E =-.150960E+04
   2 F= -.15096163E+04 E0= -.15096163E+04  d E =-.150962E+04
   3 F= -.15096207E+04 E0= -.15096207E+04  d E =-.150962E+04
   4 F= -.15096231E+04 E0= -.15096231E+04  d E =-.150962E+04
   5 F= -.15096234E+04 E0= -.15096234E+04  d E =-.150962E+04
   6 F= -.15096240E+04 E0= -.15096240E+04  d E =-.150962E+04
   1 F= -.15096241E+04 E0= -.15096241E+04  d E =-.782727E-34

       N       E                     dE             d eps       ncg     rms          rms(c)
...
DAV:   2    -0.150963472868E+04    0.12908E-01   -0.12741E-01  1096   0.110E+00    0.615E-01
DAV:   3    -0.150962613388E+04    0.85948E-02   -0.13702E-02  1160   0.377E-01    0.381E-01
DAV:   4    -0.150962393113E+04    0.22027E-02   -0.24355E-02  1232   0.423E-01    0.143E-01
DAV:   5    -0.150962414801E+04   -0.21688E-03   -0.67895E-03  1024   0.168E-01    0.123E-01
DAV:   6    -0.150962409922E+04    0.48794E-04   -0.33607E-03  1000   0.127E-01    0.635E-02
DAV:   7    -0.150962406132E+04    0.37899E-04   -0.44134E-04   536   0.723E-02
   1 F= -.15096241E+04 E0= -.15096241E+04  d E =-.782727E-34

  free  energy   TOTEN  =     -1509.62406132 eV
  energy  without entropy=    -1509.62406132  energy(sigma->0) =    -1509.62406132
```

At this charge every ion could keep its nominal one. It started from PET-MAD's structure, slightly shaken. In 8 steps F fell by 0.07 eV, E0 ended at −1509.6241 eV, and the largest force ended at 0.023 eV/Å. Its electrons are even in number, and this run had no unpaired spins. The relaxation and the second sampling of k took 20 min of wall time on 16 CPU cores.

Its atoms are O 1 to 60, Mg 61 to 72, Zn 73 to 85, Cd 86 to 108 and Ba 109 to 120. These are the relaxed atoms nearest to the defect, and any others that moved far.

| Atom | From the defect (Å) | Offset x, y, z (Å) | Moved (Å) |
|---|---|---|---|
| Zn85 (the defect's) | 0.00 | 0.00 0.00 0.00 | 0.03 |
| O59 | 2.05 | 0.00 2.05 −0.01 | 0.15 |
| O51 | 2.12 | −1.59 −1.40 −0.01 | 0.23 |
| O21 | 2.14 | 1.61 −1.41 0.00 | 0.22 |
| O52 | 2.15 | 0.00 −0.08 2.15 | 0.10 |
| O2 | 2.15 | 0.01 −0.08 −2.15 | 0.10 |
| Cd106 | 3.24 | −1.71 −1.64 2.21 | 0.04 |
| Cd107 | 3.25 | 0.00 −3.25 0.00 | 0.07 |
| Cd91 | 3.25 | 1.72 −1.64 −2.22 | 0.04 |
| Cd87 | 3.25 | −1.72 −1.64 −2.23 | 0.04 |
| Cd95 | 3.26 | 1.73 −1.63 2.23 | 0.04 |
| Cd102 | 3.46 | −3.46 −0.02 −0.01 | 0.01 |
| Cd94 | 3.47 | 3.47 −0.02 0.01 | 0.01 |
| Ba110 | 3.48 | −1.73 2.05 −2.22 | 0.04 |

These pairs are much closer than any of their kind in the perfect crystal: Zn–Cd at 3.24 Å, Zn–Cd at 3.25 Å, Cd–Zn at 3.25 Å and Cd–Zn at 3.25 Å.

VASP's levels round the last filled one were these, in eV.

```
 k-point     1 :       0.2720    0.2700   -0.4580
  band No.  band energies     occupation
    463       1.5909      2.00000
    464       1.6133      2.00000
    465       1.7029      2.00000
    466       1.7163      2.00000
    467       1.7816      2.00000
    468       1.8212      2.00000
    469       3.4305      0.00000
    470       4.5218      0.00000
    471       4.9652      0.00000
    472       5.0401      0.00000
    473       5.4774      0.00000
    474       5.5841      0.00000
```

The mean potential at the atoms differs from the perfect cell's so that +0.029 eV is added to each, and the perfect cell's highest filled level, 1.848 eV, is taken away. The shares are from VASP's projections on the atoms.

| Band | Level (eV) | Filling | Atoms spanned | Largest shares |
|---|---|---|---|---|
| 468 | 0.00 | 1.00 | 75.8 | O2 3%, O52 3% |
| 469 | 1.61 | 0.00 | 67.6 | none above 3% |

E_defect − E_perfect = −1509.6241 − (−1520.2515) = 10.627 eV.

With the second sampling of k the same atoms gave this.

```
   1 F= -.15102365E+04 E0= -.15102365E+04  d E =-.363847E-14
```

There the difference is −1510.2365 − (−1520.8689) = 10.632 eV. The error bar is √(0.005² + 0.000²), which is rounded to 0.01 eV.

Against the pure elements, with E_F = 0, E_f = 10.627 − (−8.562) + (−19.718) = −0.53 ± 0.01 eV. It becomes −0.53 − (−2.72) + (−1.98) = 0.21 eV when O-rich and −0.53 − (−0.71) + (0.06) = 0.25 eV when O-poor.

##### Its transition levels

Only charge 0 counts as a state of its own, so no level is found.

#### The Cd vacancy, on site Cd1

##### Charge 0

VASP printed this energy after each step of the relaxation, in eV, and then these last iterations.

```
   1 F= -.14957437E+04 E0= -.14957375E+04  d E =-.123982E-01  mag=     1.8646
   1 F= -.14960443E+04 E0= -.14960408E+04  d E =-.149604E+04  mag=     0.1663
   2 F= -.14962942E+04 E0= -.14962894E+04  d E =-.149629E+04  mag=    -0.0189
   3 F= -.14962931E+04 E0= -.14962904E+04  d E =-.149629E+04  mag=    -0.0524
   4 F= -.14963156E+04 E0= -.14963141E+04  d E =-.149632E+04  mag=    -0.1069
   5 F= -.14963207E+04 E0= -.14963177E+04  d E =-.149632E+04  mag=     0.1186
   6 F= -.14963278E+04 E0= -.14963256E+04  d E =-.149633E+04  mag=     0.0570
   7 F= -.14963309E+04 E0= -.14963291E+04  d E =-.149633E+04  mag=     0.1270
   8 F= -.14962590E+04 E0= -.14962578E+04  d E =-.149626E+04  mag=     0.7662
   9 F= -.14963270E+04 E0= -.14963265E+04  d E =-.149633E+04  mag=     0.1640
  10 F= -.14962868E+04 E0= -.14962827E+04  d E =-.149629E+04  mag=     0.2265
  11 F= -.14963352E+04 E0= -.14963299E+04  d E =-.149634E+04  mag=     0.5865
  12 F= -.14963442E+04 E0= -.14963389E+04  d E =-.149634E+04  mag=     0.5838
  13 F= -.14963486E+04 E0= -.14963434E+04  d E =-.149635E+04  mag=     0.6947
  14 F= -.14963508E+04 E0= -.14963457E+04  d E =-.149635E+04  mag=     0.6506
  15 F= -.14963513E+04 E0= -.14963466E+04  d E =-.149635E+04  mag=     0.6086
  16 F= -.14963528E+04 E0= -.14963478E+04  d E =-.149635E+04  mag=     0.5904
   1 F= -.14963533E+04 E0= -.14963485E+04  d E =-.965763E-02  mag=     0.5667

       N       E                     dE             d eps       ncg     rms          rms(c)
...
DAV:   7    -0.149636793331E+04    0.13111E-02   -0.30287E-02  2096   0.351E-01    0.291E+00
DAV:   8    -0.149635424120E+04    0.13692E-01   -0.57956E-02  2392   0.338E-01    0.102E+00
DAV:   9    -0.149635471880E+04   -0.47760E-03   -0.20168E-02  2104   0.286E-01    0.100E+00
DAV:  10    -0.149635280796E+04    0.19108E-02   -0.64144E-03  2016   0.129E-01    0.315E-01
DAV:  11    -0.149635314105E+04   -0.33309E-03   -0.12370E-03  1424   0.858E-02    0.121E-01
DAV:  12    -0.149635328880E+04   -0.14774E-03   -0.40345E-04  1080   0.528E-02
   1 F= -.14963533E+04 E0= -.14963485E+04  d E =-.965763E-02  mag=     0.5667

  free  energy   TOTEN  =     -1496.35328880 eV
  energy  without entropy=    -1496.34363116  energy(sigma->0) =    -1496.34845998
```

It has 2 holes more than the nominal charges would give. It started from PET-MAD's structure, with the bonds round one or two ions bent to hold the extra charge, slightly shaken. In 18 steps F fell by 0.61 eV, E0 ended at −1496.3485 eV, and the largest force ended at 0.033 eV/Å. The cell's moment is 0.55 μB. The relaxation and the second sampling of k took 92 min of wall time on 16 CPU cores.

Its atoms are O 1 to 60, Mg 61 to 72, Zn 73 to 84, Cd 85 to 107 and Ba 108 to 119. These are the relaxed atoms nearest to the defect, and any others that moved far or hold much spin, with the moments that VASP found in their spheres.

| Atom | From the defect (Å) | Offset x, y, z (Å) | Moved (Å) | Moment (μB) |
|---|---|---|---|---|
| O2 | 2.36 | −0.01 −0.06 −2.36 | 0.12 | 0.06 |
| O52 | 2.36 | 0.01 −0.07 2.36 | 0.12 | 0.07 |
| O59 | 2.37 | 0.00 2.37 0.00 | 0.15 | 0.16 |
| O21 | 2.54 | 1.88 −1.71 0.00 | 0.20 | 0.01 |
| O51 | 2.55 | −1.89 −1.71 0.00 | 0.21 | 0.00 |
| Cd90 | 3.17 | 1.67 −1.57 −2.19 | 0.11 | 0.00 |
| Cd105 | 3.18 | −1.68 −1.57 2.20 | 0.10 | 0.00 |
| Cd86 | 3.18 | −1.68 −1.58 −2.20 | 0.10 | −0.01 |
| Cd94 | 3.18 | 1.67 −1.58 2.20 | 0.09 | −0.01 |
| Cd106 | 3.19 | 0.00 −3.19 0.00 | 0.10 | 0.00 |
| Ba111 | 3.39 | 1.68 2.04 −2.12 | 0.14 | 0.00 |
| Ba119 | 3.39 | −1.69 2.04 2.13 | 0.15 | 0.00 |
| Ba109 | 3.41 | −1.69 2.06 −2.13 | 0.13 | 0.00 |
| Ba113 | 3.41 | 1.69 2.05 2.14 | 0.13 | 0.00 |

VASP's levels round the last filled one were these, in eV.

```
 spin component 1
 k-point     1 :       0.2720    0.2700   -0.4580
  band No.  band energies     occupation
    457       1.4782      1.00000
    458       1.4958      1.00000
    459       1.5207      1.00000
    460       1.6026      1.00000
    461       1.6238      1.00000
    462       1.6773      0.99835
    463       1.7272      0.27657
    464       3.4944      0.00000
    465       4.5442      0.00000
    466       5.0065      0.00000
    467       5.1243      0.00000
    468       5.4585      0.00000
 spin component 2
 k-point     1 :       0.2720    0.2700   -0.4580
  band No.  band energies     occupation
    457       1.5192      1.00000
    458       1.5322      1.00000
    459       1.6301      1.00000
    460       1.6751      0.99901
    461       1.6794      0.99734
    462       1.7102      0.72873
    463       1.7926      0.00000
    464       3.5018      0.00000
    465       4.5517      0.00000
    466       5.0154      0.00000
    467       5.1235      0.00000
    468       5.4592      0.00000
```

The mean potential at the atoms differs from the perfect cell's so that +0.126 eV is added to each, and the perfect cell's highest filled level, 1.848 eV, is taken away. The shares are from VASP's projections on the atoms.

| Spin | Band | Level (eV) | Filling | Atoms spanned | Largest shares |
|---|---|---|---|---|---|
| up | 462 | −0.04 | 1.00 | 43.6 | O7 4%, O57 4%, O27 4% |
| up | 463 | 0.01 | 0.28 | 55.5 | O13 4%, O33 4%, O43 4% |
| down | 462 | −0.01 | 0.73 | 5.1 | O59 43%, O19 8%, O60 5% |
| down | 463 | 0.07 | 0.00 | 32.8 | O52 7%, O2 6%, O39 5% |

Some of these orbitals are only partly filled, so a further distortion or another spin state could lower the energy.

E_defect − E_perfect = −1496.3485 − (−1520.2515) = 23.903 eV.

With the second sampling of k the same atoms gave this.

```
   1 F= -.14968031E+04 E0= -.14967960E+04  d E =-.140917E-01  mag=     0.9999
```

There the difference is −1496.7960 − (−1520.8689) = 24.073 eV. The error bar is √(0.170² + 0.001²), which is rounded to 0.17 eV.

Against the pure elements, with E_F = 0, E_f = 23.903 + (−19.718) = 4.18 ± 0.17 eV. It becomes 4.18 + (−1.98) = 2.21 eV when O-rich and 4.18 + (0.06) = 4.25 eV when O-poor.

##### Charge −1

VASP printed this energy after each step of the relaxation, in eV, and then these last iterations.

```
   1 F= -.14933376E+04 E0= -.14933376E+04  d E =-.357032E-11  mag=     1.0008
   1 F= -.14941880E+04 E0= -.14941860E+04  d E =-.149419E+04  mag=    -0.9983
   2 F= -.14945718E+04 E0= -.14945716E+04  d E =-.149457E+04  mag=    -0.9979
   3 F= -.14946028E+04 E0= -.14946028E+04  d E =-.149460E+04  mag=    -1.0010
   4 F= -.14946155E+04 E0= -.14946154E+04  d E =-.149462E+04  mag=    -0.9996
   5 F= -.14946207E+04 E0= -.14946206E+04  d E =-.149462E+04  mag=    -1.0001
   6 F= -.14946217E+04 E0= -.14946217E+04  d E =-.149462E+04  mag=    -1.0002
   7 F= -.14946229E+04 E0= -.14946229E+04  d E =-.149462E+04  mag=    -1.0001
   1 F= -.14946236E+04 E0= -.14946236E+04  d E =-.963197E-05  mag=    -1.0000

       N       E                     dE             d eps       ncg     rms          rms(c)
...
DAV:   3    -0.149463075499E+04    0.12394E-01   -0.26764E-02  2392   0.449E-01    0.478E-01
DAV:   4    -0.149462610361E+04    0.46514E-02   -0.27923E-02  2456   0.394E-01    0.318E-01
DAV:   5    -0.149462479334E+04    0.13103E-02   -0.82271E-03  2344   0.254E-01    0.155E-01
DAV:   6    -0.149462427046E+04    0.52288E-03   -0.24868E-03  2280   0.129E-01    0.891E-02
DAV:   7    -0.149462381389E+04    0.45657E-03   -0.97845E-04  1168   0.122E-01    0.109E-01
DAV:   8    -0.149462359885E+04    0.21504E-03   -0.11489E-03  1504   0.892E-02
   1 F= -.14946236E+04 E0= -.14946236E+04  d E =-.963197E-05  mag=    -1.0000

  free  energy   TOTEN  =     -1494.62359885 eV
  energy  without entropy=    -1494.62358922  energy(sigma->0) =    -1494.62359404
```

It started from the perfect crystal's positions, with the bonds round one or two ions bent to hold the extra charge, slightly shaken. In 9 steps F fell by 1.29 eV, E0 ended at −1494.6236 eV, and the largest force ended at 0.029 eV/Å. The cell's moment is −1.00 μB. The relaxation and the second sampling of k took 46 min of wall time on 16 CPU cores.

Its atoms are O 1 to 60, Mg 61 to 72, Zn 73 to 84, Cd 85 to 107 and Ba 108 to 119. These are the relaxed atoms nearest to the defect, and any others that moved far or hold much spin, with the moments that VASP found in their spheres.

| Atom | From the defect (Å) | Offset x, y, z (Å) | Moved (Å) | Moment (μB) |
|---|---|---|---|---|
| O2 | 2.36 | −0.01 −0.06 −2.36 | 0.11 | −0.07 |
| O52 | 2.36 | 0.01 −0.06 2.36 | 0.12 | −0.07 |
| O59 | 2.37 | 0.00 2.37 −0.01 | 0.15 | −0.04 |
| O21 | 2.55 | 1.88 −1.71 0.00 | 0.21 | −0.02 |
| O51 | 2.55 | −1.89 −1.71 0.00 | 0.21 | −0.02 |
| Cd90 | 3.17 | 1.67 −1.57 −2.20 | 0.11 | 0.00 |
| Cd105 | 3.18 | −1.68 −1.57 2.20 | 0.10 | 0.00 |
| Cd86 | 3.18 | −1.68 −1.58 −2.19 | 0.10 | 0.00 |
| Cd94 | 3.18 | 1.67 −1.58 2.20 | 0.10 | 0.00 |
| Cd106 | 3.19 | 0.00 −3.19 0.00 | 0.10 | 0.00 |
| Ba111 | 3.37 | 1.67 2.04 −2.10 | 0.17 | 0.00 |
| Ba119 | 3.38 | −1.67 2.04 2.11 | 0.17 | 0.00 |
| Ba109 | 3.39 | −1.68 2.06 −2.10 | 0.15 | 0.00 |
| Ba113 | 3.39 | 1.67 2.06 2.12 | 0.15 | 0.00 |

VASP's levels round the last filled one were these, in eV.

```
 spin component 1
 k-point     1 :       0.2720    0.2700   -0.4580
  band No.  band energies     occupation
    457       1.5737      1.00000
    458       1.6069      1.00000
    459       1.6564      1.00000
    460       1.7087      1.00000
    461       1.7288      1.00000
    462       1.7458      0.99992
    463       1.8522      0.00009
    464       3.5274      0.00000
    465       4.5463      0.00000
    466       5.0413      0.00000
    467       5.1537      0.00000
    468       5.4404      0.00000
 spin component 2
 k-point     1 :       0.2720    0.2700   -0.4580
  band No.  band energies     occupation
    458       1.5742      1.00000
    459       1.6375      1.00000
    460       1.6445      1.00000
    461       1.6528      1.00000
    462       1.6626      1.00000
    463       1.7267      1.00000
    464       3.5094      0.00000
    465       4.5359      0.00000
    466       5.0190      0.00000
    467       5.1274      0.00000
    468       5.4380      0.00000
    469       5.6244      0.00000
```

The mean potential at the atoms differs from the perfect cell's so that +0.108 eV is added to each, and the perfect cell's highest filled level, 1.848 eV, is taken away. The shares are from VASP's projections on the atoms.

| Spin | Band | Level (eV) | Filling | Atoms spanned | Largest shares |
|---|---|---|---|---|---|
| up | 462 | 0.01 | 1.00 | 8 | O59 33%, O19 7%, O52 3% |
| up | 463 | 0.11 | 0.00 | 35.7 | O52 6%, O2 6%, O39 4% |
| down | 463 | −0.01 | 1.00 | 58.3 | O59 3%, O13 3%, O43 3% |
| down | 464 | 1.77 | 0.00 | 65.1 | none above 3% |

The orbital that holds the hole, or part of it, spans 35.7 atoms and lies near the valence band's edge, so the hole has gone to the band. From this start the defect doesn't localise that carrier, so this isn't counted as a charge state of its own. The carrier is taken as free, which leaves out any weaker binding.

##### Charge −2

VASP printed this energy after each step of the relaxation, in eV, and then these last iterations.

```
   1 F= -.14910473E+04 E0= -.14910473E+04  d E =-.116071E-11
   1 F= -.14924118E+04 E0= -.14924118E+04  d E =-.149241E+04
   2 F= -.14925947E+04 E0= -.14925947E+04  d E =-.149259E+04
   3 F= -.14927167E+04 E0= -.14927167E+04  d E =-.149272E+04
   4 F= -.14927422E+04 E0= -.14927422E+04  d E =-.149274E+04
   5 F= -.14927658E+04 E0= -.14927658E+04  d E =-.149277E+04
   6 F= -.14927692E+04 E0= -.14927692E+04  d E =-.149277E+04
   7 F= -.14927730E+04 E0= -.14927730E+04  d E =-.149277E+04
   8 F= -.14927734E+04 E0= -.14927734E+04  d E =-.149277E+04
   9 F= -.14927741E+04 E0= -.14927741E+04  d E =-.149277E+04
   1 F= -.14927745E+04 E0= -.14927745E+04  d E =-.955351E-32

       N       E                     dE             d eps       ncg     rms          rms(c)
...
DAV:   2    -0.149280108531E+04    0.23806E-01   -0.35198E-01  1016   0.177E+00    0.971E-01
DAV:   3    -0.149278171831E+04    0.19367E-01   -0.28509E-02  1216   0.621E-01    0.658E-01
DAV:   4    -0.149277395727E+04    0.77610E-02   -0.66425E-02  1248   0.807E-01    0.279E-01
DAV:   5    -0.149277505029E+04   -0.10930E-02   -0.24791E-02  1048   0.316E-01    0.255E-01
DAV:   6    -0.149277465964E+04    0.39065E-03   -0.10955E-02  1128   0.263E-01    0.105E-01
DAV:   7    -0.149277451484E+04    0.14479E-03   -0.13765E-03   904   0.989E-02
   1 F= -.14927745E+04 E0= -.14927745E+04  d E =-.955351E-32

  free  energy   TOTEN  =     -1492.77451484 eV
  energy  without entropy=    -1492.77451484  energy(sigma->0) =    -1492.77451484
```

At this charge every ion could keep its nominal one. It started from the perfect crystal's positions, slightly shaken. In 11 steps F fell by 1.73 eV, E0 ended at −1492.7745 eV, and the largest force ended at 0.031 eV/Å. Its electrons are even in number, and this run had no unpaired spins. The relaxation and the second sampling of k took 30 min of wall time on 16 CPU cores.

Its atoms are O 1 to 60, Mg 61 to 72, Zn 73 to 84, Cd 85 to 107 and Ba 108 to 119. These are the relaxed atoms nearest to the defect, and any others that moved far.

| Atom | From the defect (Å) | Offset x, y, z (Å) | Moved (Å) |
|---|---|---|---|
| O2 | 2.34 | −0.01 −0.06 −2.34 | 0.09 |
| O52 | 2.34 | 0.01 −0.06 2.34 | 0.10 |
| O59 | 2.38 | −0.01 2.38 −0.01 | 0.16 |
| O21 | 2.56 | 1.89 −1.73 0.00 | 0.22 |
| O51 | 2.56 | −1.89 −1.73 0.00 | 0.22 |
| Cd90 | 3.17 | 1.67 −1.56 −2.19 | 0.12 |
| Cd105 | 3.17 | −1.67 −1.56 2.20 | 0.11 |
| Cd86 | 3.17 | −1.67 −1.57 −2.20 | 0.11 |
| Cd94 | 3.17 | 1.67 −1.57 2.20 | 0.10 |
| Cd106 | 3.18 | 0.00 −3.18 0.00 | 0.12 |
| Ba111 | 3.35 | 1.66 2.02 −2.09 | 0.18 |
| Ba119 | 3.37 | −1.67 2.02 2.11 | 0.18 |
| Ba109 | 3.38 | −1.67 2.05 −2.10 | 0.16 |
| Ba113 | 3.38 | 1.67 2.04 2.12 | 0.16 |

VASP's levels round the last filled one were these, in eV.

```
 k-point     1 :       0.2720    0.2700   -0.4580
  band No.  band energies     occupation
    458       1.6075      2.00000
    459       1.6786      2.00000
    460       1.7339      2.00000
    461       1.7563      2.00000
    462       1.7796      2.00000
    463       1.8560      2.00000
    464       3.5537      0.00000
    465       4.5295      0.00000
    466       5.0602      0.00000
    467       5.1700      0.00000
    468       5.4522      0.00000
    469       5.6072      0.00000
```

The mean potential at the atoms differs from the perfect cell's so that +0.090 eV is added to each, and the perfect cell's highest filled level, 1.848 eV, is taken away. The shares are from VASP's projections on the atoms.

| Band | Level (eV) | Filling | Atoms spanned | Largest shares |
|---|---|---|---|---|
| 463 | 0.10 | 1.00 | 35.4 | O59 6%, O52 6%, O2 5% |
| 464 | 1.80 | 0.00 | 65 | none above 3% |

VASP's potentials at the atoms were these, in eV.

```
       1 -75.6351       2 -74.8965       3 -75.3302       4 -75.8057       5 -75.3685
       6 -74.6222       7 -75.4839       8 -75.5383       9 -74.2598      10 -75.1737
      11 -75.6929      12 -75.3273      13 -75.3266      14 -75.7140      15 -75.3744
      16 -74.6110      17 -75.5051      18 -75.5531      19 -74.4410      20 -75.2679
      21 -75.3867      22 -75.3781      23 -75.2619      24 -75.7283      25 -75.3706
      26 -74.6221      27 -75.4836      28 -75.5507      29 -74.5287      30 -75.2297
      31 -75.6889      32 -75.3799      33 -75.3209      34 -75.7287      35 -75.3681
      36 -74.6755      37 -75.5102      38 -75.5725      39 -74.2545      40 -75.2219
      41 -75.7213      42 -75.3264      43 -75.4496      44 -75.7188      45 -75.3848
      46 -74.6788      47 -75.5106      48 -75.5713      49 -74.5296      50 -75.2672
      51 -75.3826      52 -74.8875      53 -75.2597      54 -75.8062      55 -75.3713
      56 -74.6092      57 -75.4751      58 -75.5529      59 -73.5405      60 -75.1974
      61 -40.0584      62 -39.8272      63 -40.0602      64 -39.9689      65 -40.0675
      66 -39.9888      67 -40.0646      68 -39.8549      69 -40.0626      70 -39.9971
      71 -40.0549      72 -39.5338      73 -40.6186      74 -40.5077      75 -40.6300
      76 -40.5256      77 -40.6101      78 -40.5209      79 -40.6319      80 -40.5570
      81 -40.6328      82 -40.5568      83 -40.6008      84 -40.5392      85 -43.2846
      86 -43.0773      87 -43.1472      88 -43.4957      89 -43.4145      90 -43.0838
      91 -43.1082      92 -43.4775      93 -43.4258      94 -43.0751      95 -42.9855
      96 -43.4986      97 -43.2841      98 -43.2014      99 -43.1495     100 -43.4957
     101 -43.4251     102 -43.2028     103 -42.9891     104 -43.4975     105 -43.0785
     106 -43.1362     107 -43.4748     108 -40.9821     109 -40.7287     110 -40.9866
     111 -40.7395     112 -40.9933     113 -40.7367     114 -40.9665     115 -40.7989
     116 -40.9756     117 -40.7950     118 -40.9215     119 -40.7424
```

The point-charge model gives −0.049 eV for the images. Beyond 4.81 Å the 92 far atoms' potentials differ from the model's by +0.053 V, with a scatter of 0.078 V. So E_corr = −0.049 − (−2)(0.053) = +0.057 eV.

E_defect − E_perfect = −1492.7745 − (−1520.2515) = 27.477 eV.

With the second sampling of k the same atoms gave this.

```
   1 F= -.14933563E+04 E0= -.14933563E+04  d E =-.363083E-20
```

There the difference is −1493.3564 − (−1520.8689) = 27.513 eV. The error bar is √(0.035² + 0.157² + 0.001²), which is rounded to 0.16 eV.

Against the pure elements, with E_F = 0, E_f = 27.477 + (0.057) + (−19.718) + (−2)(1.204) = 5.41 ± 0.16 eV. It becomes 5.41 + (−1.98) = 3.43 eV when O-rich and 5.41 + (0.06) = 5.47 eV when O-poor.

##### Its transition levels

Its lowest states cross where E_F = (5.41 − (4.18))/2 = 0.61 eV, from 0 to −2.

#### The Cd interstitial, from void 1

##### Charge +2

VASP printed this energy after each step of the relaxation, in eV, and then these last iterations.

```
   1 F= -.15433601E+04 E0= -.15433601E+04  d E =-.800294E-31
   1 F= -.15435661E+04 E0= -.15435661E+04  d E =-.154357E+04
   2 F= -.15436010E+04 E0= -.15436010E+04  d E =-.154360E+04
   3 F= -.15436113E+04 E0= -.15436113E+04  d E =-.154361E+04
   4 F= -.15436155E+04 E0= -.15436155E+04  d E =-.154362E+04
   5 F= -.15436176E+04 E0= -.15436176E+04  d E =-.154362E+04
   6 F= -.15436185E+04 E0= -.15436185E+04  d E =-.154362E+04
   7 F= -.15436192E+04 E0= -.15436192E+04  d E =-.154362E+04
   1 F= -.15436197E+04 E0= -.15436197E+04  d E =-.413053E-32

       N       E                     dE             d eps       ncg     rms          rms(c)
DAV:   1    -0.154363858475E+04   -0.15436E+04   -0.87528E-01  1040   0.196E+00    0.728E-01
DAV:   2    -0.154362775718E+04    0.10828E-01   -0.90464E-02  1208   0.886E-01    0.462E-01
DAV:   3    -0.154362132052E+04    0.64367E-02   -0.12017E-02  1144   0.331E-01    0.261E-01
DAV:   4    -0.154361962439E+04    0.16961E-02   -0.14706E-02  1296   0.334E-01    0.114E-01
DAV:   5    -0.154361977525E+04   -0.15086E-03   -0.39921E-03  1112   0.137E-01    0.897E-02
DAV:   6    -0.154361970963E+04    0.65622E-04   -0.11144E-03   864   0.940E-02
   1 F= -.15436197E+04 E0= -.15436197E+04  d E =-.413053E-32

  free  energy   TOTEN  =     -1543.61970963 eV
  energy  without entropy=    -1543.61970963  energy(sigma->0) =    -1543.61970963
```

At this charge every ion could keep its nominal one. It started from PET-MAD's structure, slightly shaken. In 9 steps F fell by 0.26 eV, E0 ended at −1543.6197 eV, and the largest force ended at 0.024 eV/Å. Its electrons are even in number, and this run had no unpaired spins. The relaxation and the second sampling of k took 31 min of wall time on 16 CPU cores.

Its atoms are O 1 to 60, Mg 61 to 72, Zn 73 to 84, Cd 85 to 109 and Ba 110 to 121. These are the relaxed atoms nearest to the defect, and any others that moved far.

| Atom | From the defect (Å) | Offset x, y, z (Å) | Moved (Å) |
|---|---|---|---|
| Cd109 (the defect's) | 0.00 | 0.00 0.00 0.00 |  |
| O25 | 2.21 | 0.00 1.80 1.29 | 0.23 |
| O10 | 2.22 | 0.00 −1.81 −1.29 | 0.16 |
| O57 | 2.33 | −1.67 −1.08 1.20 | 0.14 |
| O18 | 2.33 | 1.68 1.07 −1.21 | 0.07 |
| O8 | 2.34 | −1.66 1.07 −1.25 | 0.11 |
| O27 | 2.34 | 1.66 −1.08 1.24 | 0.18 |
| Zn77 | 2.57 | 1.94 0.90 1.41 | 0.33 |
| Zn74 | 2.57 | −1.93 −0.92 −1.42 | 0.39 |
| Zn83 | 2.58 | −1.96 0.89 1.44 | 0.35 |
| Zn76 | 2.58 | 1.95 −0.90 −1.44 | 0.41 |
| Mg63 | 2.64 | 0.02 2.18 −1.49 | 0.44 |
| Mg72 | 2.65 | −0.01 −2.19 1.48 | 0.38 |
| Zn78 | 3.96 | 1.74 −0.94 3.43 | 0.06 |

These pairs are much closer than any of their kind in the perfect crystal: Zn–Cd at 2.57 Å, Zn–Cd at 2.57 Å, Zn–Cd at 2.58 Å and Zn–Cd at 2.58 Å.

VASP's levels round the last filled one were these, in eV.

```
 k-point     1 :       0.2720    0.2700   -0.4580
  band No.  band energies     occupation
    468       1.6510      2.00000
    469       1.6611      2.00000
    470       1.7897      2.00000
    471       1.9930      2.00000
    472       1.9963      2.00000
    473       2.0937      2.00000
    474       3.7513      0.00000
    475       4.5327      0.00000
    476       5.3011      0.00000
    477       5.3672      0.00000
    478       5.4249      0.00000
    479       5.7344      0.00000
```

The mean potential at the atoms differs from the perfect cell's so that −0.041 eV is added to each, and the perfect cell's highest filled level, 1.848 eV, is taken away. The shares are from VASP's projections on the atoms.

| Band | Level (eV) | Filling | Atoms spanned | Largest shares |
|---|---|---|---|---|
| 471 | 0.10 | 1.00 | 37.4 | O12 5%, O53 5%, O22 4% |
| 472 | 0.11 | 1.00 | 39 | O13 5%, O52 5%, O43 4% |
| 473 | 0.20 | 1.00 | 51.3 | O32 3%, O43 3%, O24 3% |
| 474 | 1.86 | 0.00 | 68.4 | none above 3% |

VASP's potentials at the atoms were these, in eV.

```
       1 -75.4763       2 -75.0184       3 -75.0323       4 -75.4829       5 -75.1494
       6 -74.2322       7 -75.7630       8 -75.8370       9 -74.2565      10 -75.4382
      11 -75.4921      12 -75.0200      13 -75.0313      14 -75.4749      15 -75.4261
      16 -74.4480      17 -75.7082      18 -75.8113      19 -74.3076      20 -75.4290
      21 -75.4829      22 -75.0353      23 -75.0189      24 -75.4754      25 -75.4334
      26 -74.2554      27 -75.8431      28 -75.7700      29 -74.2334      30 -75.1474
      31 -75.4906      32 -75.0187      33 -75.0434      34 -75.4613      35 -75.2117
      36 -74.2424      37 -75.4753      38 -75.4024      39 -74.2876      40 -75.4729
      41 -75.4625      42 -75.0432      43 -75.0188      44 -75.4876      45 -75.4812
      46 -74.2867      47 -75.4122      48 -75.4835      49 -74.2452      50 -75.2086
      51 -75.4749      52 -75.0307      53 -75.0197      54 -75.4927      55 -75.4320
      56 -74.3095      57 -75.8158      58 -75.7140      59 -74.4470      60 -75.4369
      61 -39.8766      62 -39.8214      63 -40.1616      64 -39.8654      65 -39.8157
      66 -39.8875      67 -39.8932      68 -39.8587      69 -39.8622      70 -39.9004
      71 -39.8652      72 -40.1658      73 -40.5568      74 -41.0338      75 -40.5665
      76 -41.0075      77 -41.0416      78 -40.5622      79 -40.3665      80 -40.4010
      81 -40.4051      82 -40.3739      83 -41.0180      84 -40.5640      85 -43.1041
      86 -42.7644      87 -42.7729      88 -43.0922      89 -43.0971      90 -42.7842
      91 -42.7919      92 -43.0735      93 -43.0934      94 -42.7731      95 -42.7652
      96 -43.1040      97 -43.0721      98 -42.7905      99 -42.7802     100 -43.0885
     101 -43.0890     102 -42.7813     103 -42.7895     104 -43.0721     105 -43.0722
     106 -42.7908     107 -42.7846     108 -43.0991     109 -44.0284     110 -40.5797
     111 -40.5945     112 -40.5780     113 -40.5934     114 -40.5958     115 -40.5801
     116 -40.5456     117 -40.5094     118 -40.5091     119 -40.5469     120 -40.5939
     121 -40.5781
```

The point-charge model gives −0.049 eV for the images. Beyond 4.81 Å the 82 far atoms' potentials differ from the model's by −0.113 V, with a scatter of 0.043 V. So E_corr = −0.049 − (+2)(−0.113) = +0.177 eV.

E_defect − E_perfect = −1543.6197 − (−1520.2515) = −23.368 eV.

With the second sampling of k the same atoms gave this.

```
   1 F= -.15442242E+04 E0= -.15442242E+04  d E =-.196330E-37
```

There the difference is −1544.2242 − (−1520.8689) = −23.355 eV. The error bar is √(0.013² + 0.087² + 0.001²), which is rounded to 0.09 eV.

Against the pure elements, with E_F = 0, E_f = −23.368 + (0.177) − (−19.718) + (+2)(1.204) = −1.07 ± 0.09 eV. It becomes −1.07 − (−1.98) = 0.91 eV when O-rich and −1.07 − (0.06) = −1.13 eV when O-poor.

##### Charge +1

VASP printed this energy after each step of the relaxation, in eV, and then these last iterations.

```
   1 F= -.15381663E+04 E0= -.15381607E+04  d E =-.112192E-01  mag=    -0.0700
   1 F= -.15395462E+04 E0= -.15395452E+04  d E =-.153955E+04  mag=    -0.9284
   2 F= -.15397544E+04 E0= -.15397534E+04  d E =-.153975E+04  mag=    -0.9344
   3 F= -.15398471E+04 E0= -.15398461E+04  d E =-.153985E+04  mag=    -0.9474
   4 F= -.15398592E+04 E0= -.15398581E+04  d E =-.153986E+04  mag=    -0.9339
   5 F= -.15398632E+04 E0= -.15398622E+04  d E =-.153986E+04  mag=    -0.9250
   6 F= -.15398641E+04 E0= -.15398631E+04  d E =-.153986E+04  mag=    -0.9435
   7 F= -.15398650E+04 E0= -.15398640E+04  d E =-.153986E+04  mag=    -0.9340
   8 F= -.15398658E+04 E0= -.15398647E+04  d E =-.153987E+04  mag=    -0.9373
   1 F= -.15398665E+04 E0= -.15398654E+04  d E =-.208226E-02  mag=    -0.9340

       N       E                     dE             d eps       ncg     rms          rms(c)
...
DAV:   2    -0.153987867331E+04    0.10831E-01   -0.13677E-01  2496   0.101E+00    0.538E-01
DAV:   3    -0.153987002981E+04    0.86435E-02   -0.13924E-02  2264   0.351E-01    0.303E-01
DAV:   4    -0.153986661279E+04    0.34170E-02   -0.22064E-02  2744   0.469E-01    0.127E-01
DAV:   5    -0.153986693541E+04   -0.32262E-03   -0.74870E-03  2184   0.181E-01    0.133E-01
DAV:   6    -0.153986663724E+04    0.29817E-03   -0.20778E-03  2072   0.105E-01    0.513E-02
DAV:   7    -0.153986646395E+04    0.17329E-03   -0.32147E-04  1152   0.773E-02
   1 F= -.15398665E+04 E0= -.15398654E+04  d E =-.208226E-02  mag=    -0.9340

  free  energy   TOTEN  =     -1539.86646395 eV
  energy  without entropy=    -1539.86438169  energy(sigma->0) =    -1539.86542282
```

It started from PET-MAD's structure, with the bonds round one or two ions bent to hold the extra charge, slightly shaken. In 10 steps F fell by 1.70 eV, E0 ended at −1539.8654 eV, and the largest force ended at 0.031 eV/Å. The cell's moment is −0.93 μB. The relaxation and the second sampling of k took 41 min of wall time on 16 CPU cores.

Its atoms are O 1 to 60, Mg 61 to 72, Zn 73 to 84, Cd 85 to 109 and Ba 110 to 121. These are the relaxed atoms nearest to the defect, and any others that moved far or hold much spin, with the moments that VASP found in their spheres.

| Atom | From the defect (Å) | Offset x, y, z (Å) | Moved (Å) | Moment (μB) |
|---|---|---|---|---|
| Cd109 (the defect's) | 0.00 | 0.00 0.00 0.00 |  | 0.00 |
| O25 | 2.21 | 0.00 1.79 1.30 | 0.24 | 0.00 |
| O10 | 2.22 | 0.01 −1.80 −1.30 | 0.17 | 0.00 |
| O57 | 2.32 | −1.67 −1.08 1.20 | 0.14 | 0.00 |
| O18 | 2.32 | 1.68 1.07 −1.21 | 0.07 | 0.00 |
| O8 | 2.33 | −1.65 1.07 −1.25 | 0.11 | 0.00 |
| O27 | 2.34 | 1.66 −1.08 1.24 | 0.18 | 0.00 |
| Zn74 | 2.57 | −1.93 −0.92 −1.42 | 0.39 | 0.00 |
| Zn77 | 2.57 | 1.94 0.91 1.42 | 0.33 | 0.00 |
| Zn83 | 2.58 | −1.95 0.89 1.44 | 0.35 | 0.00 |
| Zn76 | 2.59 | 1.95 −0.91 −1.44 | 0.41 | 0.00 |
| Mg63 | 2.64 | 0.02 2.18 −1.50 | 0.44 | 0.00 |
| Mg72 | 2.65 | −0.01 −2.19 1.48 | 0.38 | 0.00 |
| Zn78 | 3.96 | 1.74 −0.94 3.43 | 0.06 | 0.00 |

These pairs are much closer than any of their kind in the perfect crystal: Zn–Cd at 2.57 Å, Zn–Cd at 2.57 Å, Zn–Cd at 2.58 Å and Zn–Cd at 2.59 Å.

VASP's levels round the last filled one were these, in eV.

```
 spin component 1
 k-point     1 :       0.2720    0.2700   -0.4580
  band No.  band energies     occupation
    468       1.6842      1.00000
    469       1.7325      1.00000
    470       1.8654      1.00000
    471       2.0684      1.00000
    472       2.0722      1.00000
    473       2.1621      1.00000
    474       3.8254      0.03300
    475       4.5007      0.00000
    476       5.3686      0.00000
    477       5.4032      0.00000
    478       5.4394      0.00000
    479       5.7717      0.00000
 spin component 2
 k-point     1 :       0.2720    0.2700   -0.4580
  band No.  band energies     occupation
    469       1.6994      1.00000
    470       1.8485      1.00000
    471       2.0426      1.00000
    472       2.0513      1.00000
    473       2.1460      1.00000
    474       3.7734      0.96700
    475       4.4879      0.00000
    476       5.3218      0.00000
    477       5.3780      0.00000
    478       5.4030      0.00000
    479       5.7472      0.00000
    480       5.8018      0.00000
```

The mean potential at the atoms differs from the perfect cell's so that −0.041 eV is added to each, and the perfect cell's highest filled level, 1.848 eV, is taken away. The shares are from VASP's projections on the atoms.

| Spin | Band | Level (eV) | Filling | Atoms spanned | Largest shares |
|---|---|---|---|---|---|
| up | 471 | 0.18 | 1.00 | 42.9 | O53 4%, O12 4%, O22 4% |
| up | 472 | 0.18 | 1.00 | 39 | O14 4%, O13 4%, O52 4% |
| up | 473 | 0.27 | 1.00 | 50.7 | O32 3%, O43 3%, O24 3% |
| up | 474 | 1.94 | 0.03 | 68.2 | none above 3% |
| down | 471 | 0.15 | 1.00 | 50.6 | O12 3%, O53 3%, O22 3% |
| down | 472 | 0.16 | 1.00 | 42.9 | O14 4%, O51 4%, O24 3% |
| down | 473 | 0.26 | 1.00 | 50.4 | O1 3%, O24 3%, O32 3% |
| down | 474 | 1.88 | 0.97 | 68.2 | none above 3% |
| down | 475 | 2.60 | 0.00 | 82.1 | Cd109 4%, O10 3%, O25 3% |

The orbital that holds the electron, or part of it, spans 68.2 atoms and lies near the conduction band's edge, so the electron has gone to the band. From this start the defect doesn't localise that carrier, so this isn't counted as a charge state of its own. The carrier is taken as free, which leaves out any weaker binding.

##### Charge 0

VASP printed this energy after each step of the relaxation, in eV, and then these last iterations.

```
   1 F= -.15355600E+04 E0= -.15355600E+04  d E =-.688392E-17
   1 F= -.15358684E+04 E0= -.15358684E+04  d E =-.153587E+04
   2 F= -.15360093E+04 E0= -.15360093E+04  d E =-.153601E+04
   3 F= -.15360314E+04 E0= -.15360314E+04  d E =-.153603E+04
   4 F= -.15360369E+04 E0= -.15360369E+04  d E =-.153604E+04
   5 F= -.15360394E+04 E0= -.15360394E+04  d E =-.153604E+04
   6 F= -.15360408E+04 E0= -.15360408E+04  d E =-.153604E+04
   7 F= -.15360420E+04 E0= -.15360420E+04  d E =-.153604E+04
   8 F= -.15360425E+04 E0= -.15360425E+04  d E =-.153604E+04
   9 F= -.15360430E+04 E0= -.15360430E+04  d E =-.153604E+04
   1 F= -.15360434E+04 E0= -.15360434E+04  d E =-.103730E-32
   1 F= -.15359867E+04 E0= -.15359867E+04  d E =-.172358E-39
   1 F= -.15360433E+04 E0= -.15360433E+04  d E =-.347296E-33

       N       E                     dE             d eps       ncg     rms          rms(c)
...
DAV:   7    -0.153604569283E+04    0.22104E-02   -0.59876E-02  1016   0.505E-01    0.540E-01
DAV:   8    -0.153604346963E+04    0.22232E-02   -0.14573E-02  1368   0.658E-01    0.290E-01
DAV:   9    -0.153604433581E+04   -0.86618E-03   -0.31172E-02  1224   0.344E-01    0.261E-01
DAV:  10    -0.153604405059E+04    0.28522E-03   -0.69781E-03  1040   0.163E-01    0.231E-01
DAV:  11    -0.153604332149E+04    0.72911E-03   -0.43939E-03  1144   0.141E-01    0.884E-02
DAV:  12    -0.153604331355E+04    0.79399E-05   -0.16756E-03   904   0.747E-02
   1 F= -.15360433E+04 E0= -.15360433E+04  d E =-.347296E-33

  free  energy   TOTEN  =     -1536.04331355 eV
  energy  without entropy=    -1536.04331355  energy(sigma->0) =    -1536.04331355
```

It started from PET-MAD's structure, slightly shaken. In 13 steps F fell by 0.48 eV, E0 ended at −1536.0433 eV, and the largest force ended at 0.027 eV/Å. Its electrons are even in number, and this run had no unpaired spins. The relaxation and the second sampling of k took 36 min of wall time on 16 CPU cores.

Its atoms are O 1 to 60, Mg 61 to 72, Zn 73 to 84, Cd 85 to 109 and Ba 110 to 121. These are the relaxed atoms nearest to the defect, and any others that moved far.

| Atom | From the defect (Å) | Offset x, y, z (Å) | Moved (Å) |
|---|---|---|---|
| Cd109 (the defect's) | 0.00 | 0.00 0.00 0.00 |  |
| O25 | 2.21 | 0.00 1.78 1.31 | 0.25 |
| O10 | 2.21 | 0.01 −1.78 −1.31 | 0.18 |
| O57 | 2.32 | −1.67 −1.07 1.20 | 0.14 |
| O18 | 2.32 | 1.68 1.07 −1.20 | 0.07 |
| O8 | 2.33 | −1.65 1.07 −1.26 | 0.12 |
| O27 | 2.33 | 1.66 −1.07 1.25 | 0.19 |
| Zn74 | 2.56 | −1.93 −0.92 −1.42 | 0.39 |
| Zn77 | 2.57 | 1.93 0.92 1.42 | 0.33 |
| Zn83 | 2.59 | −1.95 0.89 1.45 | 0.36 |
| Zn76 | 2.59 | 1.94 −0.91 −1.44 | 0.42 |
| Mg63 | 2.65 | 0.02 2.18 −1.50 | 0.45 |
| Mg72 | 2.65 | −0.01 −2.18 1.50 | 0.39 |
| Zn78 | 3.96 | 1.74 −0.93 3.43 | 0.05 |

These pairs are much closer than any of their kind in the perfect crystal: Zn–Cd at 2.56 Å, Zn–Cd at 2.57 Å, Zn–Cd at 2.59 Å and Zn–Cd at 2.59 Å.

VASP's levels round the last filled one were these, in eV.

```
 k-point     1 :       0.2720    0.2700   -0.4580
  band No.  band energies     occupation
    469       1.7555      2.00000
    470       1.9080      2.00000
    471       2.0970      2.00000
    472       2.1070      2.00000
    473       2.1940      2.00000
    474       3.8285      2.00000
    475       4.4611      0.00000
    476       5.3690      0.00000
    477       5.3763      0.00000
    478       5.4413      0.00000
    479       5.7759      0.00000
    480       5.8232      0.00000
```

The mean potential at the atoms differs from the perfect cell's so that −0.043 eV is added to each, and the perfect cell's highest filled level, 1.848 eV, is taken away. The shares are from VASP's projections on the atoms.

| Band | Level (eV) | Filling | Atoms spanned | Largest shares |
|---|---|---|---|---|
| 471 | 0.21 | 1.00 | 51.3 | O12 3%, O53 3%, O22 3% |
| 472 | 0.22 | 1.00 | 43.2 | O14 4%, O51 4%, O24 3% |
| 473 | 0.30 | 1.00 | 50.2 | O1 3%, O24 3%, O32 3% |
| 474 | 1.94 | 1.00 | 68.2 | none above 3% |
| 475 | 2.57 | 0.00 | 77.8 | Cd109 4%, O10 3%, O25 3% |

The orbital that holds the electron, or part of it, spans 68.2 atoms and lies near the conduction band's edge, so the electron has gone to the band. From this start the defect doesn't localise that carrier, so this isn't counted as a charge state of its own. The carrier is taken as free, which leaves out any weaker binding.

##### Its transition levels

Only charge +2 counts as a state of its own, so no level is found.

#### The Cd-on-Ba antisite, on site Ba1

##### Charge 0

VASP printed this energy after each step of the relaxation, in eV, and then these last iterations.

```
   1 F= -.15093611E+04 E0= -.15093611E+04  d E =-.685859E-18
   1 F= -.15094277E+04 E0= -.15094277E+04  d E =-.150943E+04
   2 F= -.15094599E+04 E0= -.15094599E+04  d E =-.150946E+04
   3 F= -.15094689E+04 E0= -.15094689E+04  d E =-.150947E+04
   4 F= -.15094729E+04 E0= -.15094729E+04  d E =-.150947E+04
   5 F= -.15094748E+04 E0= -.15094748E+04  d E =-.150947E+04
   6 F= -.15094754E+04 E0= -.15094754E+04  d E =-.150948E+04
   7 F= -.15094763E+04 E0= -.15094763E+04  d E =-.150948E+04
   1 F= -.15094766E+04 E0= -.15094766E+04  d E =-.101435E-23

       N       E                     dE             d eps       ncg     rms          rms(c)
DAV:   1    -0.150949534103E+04   -0.15095E+04   -0.91953E-01  1008   0.194E+00    0.769E-01
DAV:   2    -0.150948391295E+04    0.11428E-01   -0.82264E-02  1076   0.844E-01    0.481E-01
DAV:   3    -0.150947766510E+04    0.62479E-02   -0.11631E-02  1128   0.308E-01    0.268E-01
DAV:   4    -0.150947653002E+04    0.11351E-02   -0.14187E-02  1248   0.314E-01    0.115E-01
DAV:   5    -0.150947664555E+04   -0.11554E-03   -0.36472E-03  1120   0.133E-01    0.867E-02
DAV:   6    -0.150947661470E+04    0.30852E-04   -0.95661E-04   776   0.937E-02
   1 F= -.15094766E+04 E0= -.15094766E+04  d E =-.101435E-23

  free  energy   TOTEN  =     -1509.47661470 eV
  energy  without entropy=    -1509.47661470  energy(sigma->0) =    -1509.47661470
```

At this charge every ion could keep its nominal one. It started from PET-MAD's structure, slightly shaken. In 9 steps F fell by 0.12 eV, E0 ended at −1509.4766 eV, and the largest force ended at 0.022 eV/Å. Its electrons are even in number, and this run had no unpaired spins. The relaxation and the second sampling of k took 20 min of wall time on 16 CPU cores.

Its atoms are O 1 to 60, Mg 61 to 72, Zn 73 to 84, Cd 85 to 109 and Ba 110 to 120. These are the relaxed atoms nearest to the defect, and any others that moved far.

| Atom | From the defect (Å) | Offset x, y, z (Å) | Moved (Å) |
|---|---|---|---|
| Cd109 (the defect's) | 0.00 | 0.00 0.00 0.00 | 0.28 |
| O26 | 2.31 | 1.16 −0.27 1.98 | 0.46 |
| O53 | 2.33 | −1.58 1.71 0.03 | 0.46 |
| O16 | 2.35 | 1.20 −0.27 −2.00 | 0.41 |
| O23 | 2.57 | 1.61 2.00 0.02 | 0.08 |
| O25 | 2.85 | 1.51 −2.41 0.00 | 0.04 |
| O55 | 3.07 | −1.97 −2.36 0.01 | 0.05 |
| O6 | 3.14 | −2.12 −0.30 −2.29 | 0.19 |
| O56 | 3.22 | −2.17 −0.30 2.36 | 0.26 |
| Ba114 | 3.28 | 3.27 −0.20 0.02 | 0.01 |
| Cd92 | 3.31 | 1.54 1.94 −2.20 | 0.02 |
| Cd96 | 3.32 | 1.52 1.91 2.25 | 0.02 |
| Zn83 | 3.35 | −0.25 −3.34 0.09 | 0.07 |
| Mg63 | 3.41 | 1.45 −2.27 −2.09 | 0.13 |

These pairs are much closer than any of their kind in the perfect crystal: Zn–Cd at 3.35 Å, Mg–Cd at 3.41 Å and Mg–Cd at 3.46 Å.

VASP's levels round the last filled one were these, in eV.

```
 k-point     1 :       0.2720    0.2700   -0.4580
  band No.  band energies     occupation
    464       1.5795      2.00000
    465       1.6087      2.00000
    466       1.6384      2.00000
    467       1.6629      2.00000
    468       1.7383      2.00000
    469       1.8006      2.00000
    470       3.3076      0.00000
    471       4.3665      0.00000
    472       4.8385      0.00000
    473       4.9488      0.00000
    474       5.3052      0.00000
    475       5.4243      0.00000
```

The mean potential at the atoms differs from the perfect cell's so that +0.073 eV is added to each, and the perfect cell's highest filled level, 1.848 eV, is taken away. The shares are from VASP's projections on the atoms.

| Band | Level (eV) | Filling | Atoms spanned | Largest shares |
|---|---|---|---|---|
| 469 | 0.03 | 1.00 | 38.6 | O28 5%, O58 5%, O18 4% |
| 470 | 1.53 | 0.00 | 69.3 | none above 3% |

E_defect − E_perfect = −1509.4766 − (−1520.2515) = 10.775 eV.

With the second sampling of k the same atoms gave this.

```
   1 F= -.15100234E+04 E0= -.15100234E+04  d E =-.501939E-36
```

There the difference is −1510.0234 − (−1520.8689) = 10.845 eV. The error bar is √(0.071² + 0.000²), which is rounded to 0.07 eV.

Against the pure elements, with E_F = 0, E_f = 10.775 + (−26.193) − (−19.718) = 4.30 ± 0.07 eV. It becomes 4.30 + (−5.15) − (−1.98) = 1.13 eV when O-rich and 4.30 + (−3.07) − (0.06) = 1.16 eV when O-poor.

##### Charge −1

VASP printed this energy after each step of the relaxation, in eV, and then these last iterations.

```
   1 F= -.15048939E+04 E0= -.15048939E+04  d E =-.130806E-09  mag=     1.0000
   1 F= -.15055984E+04 E0= -.15055983E+04  d E =-.150560E+04  mag=     0.9984
   2 F= -.15058346E+04 E0= -.15058335E+04  d E =-.150583E+04  mag=     0.9221
   3 F= -.15059477E+04 E0= -.15059465E+04  d E =-.150595E+04  mag=     0.9208
   4 F= -.15060102E+04 E0= -.15060090E+04  d E =-.150601E+04  mag=     0.9211
   5 F= -.15060809E+04 E0= -.15060797E+04  d E =-.150608E+04  mag=     0.9190
   6 F= -.15061272E+04 E0= -.15061260E+04  d E =-.150613E+04  mag=     0.9236
   7 F= -.15061529E+04 E0= -.15061517E+04  d E =-.150615E+04  mag=     0.9258
   8 F= -.15061628E+04 E0= -.15061616E+04  d E =-.150616E+04  mag=     0.9250
   9 F= -.15061673E+04 E0= -.15061661E+04  d E =-.150617E+04  mag=     0.9260
  10 F= -.15061700E+04 E0= -.15061688E+04  d E =-.150617E+04  mag=     0.9254
  11 F= -.15061709E+04 E0= -.15061698E+04  d E =-.150617E+04  mag=     0.9254
   1 F= -.15061714E+04 E0= -.15061702E+04  d E =-.230249E-02  mag=     0.9256

       N       E                     dE             d eps       ncg     rms          rms(c)
...
DAV:   5    -0.150617288749E+04   -0.75529E-03   -0.17442E-02  2024   0.249E-01    0.224E-01
DAV:   6    -0.150617197868E+04    0.90881E-03   -0.90559E-03  2136   0.225E-01    0.883E-02
DAV:   7    -0.150617161811E+04    0.36056E-03   -0.99872E-04  1496   0.110E-01    0.704E-02
DAV:   8    -0.150617131738E+04    0.30073E-03   -0.30513E-03  1712   0.188E-01    0.639E-02
DAV:   9    -0.150617160834E+04   -0.29096E-03   -0.30000E-03  1760   0.101E-01    0.150E-01
DAV:  10    -0.150617139656E+04    0.21178E-03   -0.35629E-04  1040   0.559E-02
   1 F= -.15061714E+04 E0= -.15061702E+04  d E =-.230249E-02  mag=     0.9256

  free  energy   TOTEN  =     -1506.17139656 eV
  energy  without entropy=    -1506.16909407  energy(sigma->0) =    -1506.17024532
```

It started from the perfect crystal's positions, with the bonds round one or two ions bent to hold the extra charge, slightly shaken. In 13 steps F fell by 1.28 eV, E0 ended at −1506.1702 eV, and the largest force ended at 0.028 eV/Å. The cell's moment is 0.93 μB. The relaxation and the second sampling of k took 49 min of wall time on 16 CPU cores.

Its atoms are O 1 to 60, Mg 61 to 72, Zn 73 to 84, Cd 85 to 109 and Ba 110 to 120. These are the relaxed atoms nearest to the defect, and any others that moved far or hold much spin, with the moments that VASP found in their spheres.

| Atom | From the defect (Å) | Offset x, y, z (Å) | Moved (Å) | Moment (μB) |
|---|---|---|---|---|
| Cd109 (the defect's) | 0.00 | 0.00 0.00 0.00 | 0.60 | 0.01 |
| O26 | 2.29 | 1.61 −0.38 1.59 | 0.18 | 0.01 |
| O56 | 2.32 | −1.61 −0.38 1.62 | 0.13 | 0.01 |
| O53 | 2.41 | −1.57 1.77 −0.49 | 0.21 | 0.01 |
| O23 | 2.46 | 1.63 1.78 −0.50 | 0.19 | 0.01 |
| O55 | 3.06 | −1.72 −2.47 −0.56 | 0.03 | 0.00 |
| Cd108 | 3.09 | −1.72 1.88 1.74 | 0.06 | 0.01 |
| O25 | 3.09 | 1.77 −2.47 −0.58 | 0.01 | 0.00 |
| Cd96 | 3.10 | 1.77 1.87 1.74 | 0.05 | 0.01 |
| Mg71 | 3.35 | −1.69 −2.36 1.67 | 0.07 | 0.00 |
| Mg65 | 3.37 | 1.73 −2.37 1.66 | 0.08 | 0.00 |
| O6 | 3.39 | −1.79 −0.39 −2.85 | 0.09 | 0.01 |
| Zn83 | 3.45 | 0.02 −3.41 −0.51 | 0.07 | 0.00 |
| O16 | 3.45 | 1.84 −0.39 −2.89 | 0.13 | 0.01 |

These pairs are much closer than any of their kind in the perfect crystal: Mg–Cd at 3.35 Å, Mg–Cd at 3.37 Å and Zn–Cd at 3.45 Å.

VASP's levels round the last filled one were these, in eV.

```
 spin component 1
 k-point     1 :       0.2720    0.2700   -0.4580
  band No.  band energies     occupation
    465       1.5959      1.00000
    466       1.6679      1.00000
    467       1.6869      1.00000
    468       1.7225      1.00000
    469       1.7812      1.00000
    470       3.3010      0.96270
    471       4.2857      0.00000
    472       4.7809      0.00000
    473       4.9491      0.00000
    474       5.1213      0.00000
    475       5.4276      0.00000
    476       5.5465      0.00000
 spin component 2
 k-point     1 :       0.2720    0.2700   -0.4580
  band No.  band energies     occupation
    464       1.5394      1.00000
    465       1.6049      1.00000
    466       1.6893      1.00000
    467       1.7076      1.00000
    468       1.7301      1.00000
    469       1.7978      1.00000
    470       3.3515      0.03730
    471       4.3146      0.00000
    472       4.8199      0.00000
    473       4.9897      0.00000
    474       5.1563      0.00000
    475       5.4499      0.00000
```

The mean potential at the atoms differs from the perfect cell's so that +0.068 eV is added to each, and the perfect cell's highest filled level, 1.848 eV, is taken away. The shares are from VASP's projections on the atoms.

| Spin | Band | Level (eV) | Filling | Atoms spanned | Largest shares |
|---|---|---|---|---|---|
| up | 470 | 1.52 | 0.96 | 69.4 | none above 3% |
| up | 471 | 2.51 | 0.00 | 38 | Cd109 12%, O26 3% |
| down | 469 | 0.02 | 1.00 | 56.9 | O43 4%, O13 4%, O23 3% |
| down | 470 | 1.57 | 0.04 | 69.8 | none above 3% |

The orbital that holds the electron, or part of it, spans 69.4 atoms and lies near the conduction band's edge, so the electron has gone to the band. From this start the defect doesn't localise that carrier, so this isn't counted as a charge state of its own. The carrier is taken as free, which leaves out any weaker binding.

##### Its transition levels

Only charge 0 counts as a state of its own, so no level is found.

#### The Cd-on-Mg antisite, on site Mg1

##### Charge 0

VASP printed this energy after each step of the relaxation, in eV, and then these last iterations.

```
   1 F= -.15321450E+04 E0= -.15321450E+04  d E =-.261488E-38
   1 F= -.15322433E+04 E0= -.15322433E+04  d E =-.153224E+04
   2 F= -.15322582E+04 E0= -.15322582E+04  d E =-.153226E+04
   3 F= -.15322630E+04 E0= -.15322630E+04  d E =-.153226E+04
   4 F= -.15322642E+04 E0= -.15322642E+04  d E =-.153226E+04
   5 F= -.15322647E+04 E0= -.15322647E+04  d E =-.153226E+04
   1 F= -.15322650E+04 E0= -.15322650E+04  d E =-.128477E-11

       N       E                     dE             d eps       ncg     rms          rms(c)
DAV:   1    -0.153228242004E+04   -0.15323E+04   -0.80318E-01  1008   0.180E+00    0.730E-01
DAV:   2    -0.153227170965E+04    0.10710E-01   -0.73491E-02  1168   0.814E-01    0.453E-01
DAV:   3    -0.153226596418E+04    0.57455E-02   -0.11419E-02  1152   0.307E-01    0.252E-01
DAV:   4    -0.153226495532E+04    0.10089E-02   -0.12261E-02  1248   0.283E-01    0.112E-01
DAV:   5    -0.153226500675E+04   -0.51425E-04   -0.30136E-03  1096   0.121E-01    0.715E-02
DAV:   6    -0.153226496045E+04    0.46298E-04   -0.63417E-04   624   0.851E-02
   1 F= -.15322650E+04 E0= -.15322650E+04  d E =-.128477E-11

  free  energy   TOTEN  =     -1532.26496045 eV
  energy  without entropy=    -1532.26496045  energy(sigma->0) =    -1532.26496045
```

At this charge every ion could keep its nominal one. It started from PET-MAD's structure, slightly shaken. In 7 steps F fell by 0.12 eV, E0 ended at −1532.2650 eV, and the largest force ended at 0.020 eV/Å. Its electrons are even in number, and this run had no unpaired spins. The relaxation and the second sampling of k took 20 min of wall time on 16 CPU cores.

Its atoms are O 1 to 60, Mg 61 to 71, Zn 72 to 83, Cd 84 to 108 and Ba 109 to 120. These are the relaxed atoms nearest to the defect, and any others that moved far.

| Atom | From the defect (Å) | Offset x, y, z (Å) | Moved (Å) |
|---|---|---|---|
| Cd104 (the defect's) | 0.00 | 0.00 0.00 0.00 | 0.02 |
| O48 | 2.15 | −1.88 −1.04 −0.08 | 0.18 |
| O58 | 2.16 | 1.88 −1.05 −0.07 | 0.19 |
| O56 | 2.16 | 0.00 2.16 −0.02 | 0.18 |
| O35 | 2.34 | 0.00 −0.15 2.33 | 0.15 |
| O55 | 2.38 | 0.00 −0.15 −2.38 | 0.09 |
| Zn82 | 3.08 | 1.76 −1.15 −2.24 | 0.05 |
| Zn80 | 3.08 | −1.76 −1.14 −2.25 | 0.05 |
| Zn78 | 3.11 | 1.76 −1.15 2.29 | 0.05 |
| Zn74 | 3.11 | −1.77 −1.14 2.29 | 0.04 |
| Zn83 | 3.44 | 1.74 −2.97 0.02 | 0.07 |
| Zn81 | 3.44 | −1.76 −2.96 0.02 | 0.07 |
| Mg65 | 3.50 | 3.50 0.00 0.02 | 0.04 |
| Mg69 | 3.51 | −3.51 0.01 0.01 | 0.04 |

These pairs are much closer than any of their kind in the perfect crystal: Cd–Zn at 3.08 Å, Zn–Cd at 3.08 Å, Zn–Cd at 3.11 Å and Zn–Cd at 3.11 Å.

VASP's levels round the last filled one were these, in eV.

```
 k-point     1 :       0.2720    0.2700   -0.4580
  band No.  band energies     occupation
    468       1.6321      2.00000
    469       1.6595      2.00000
    470       1.7457      2.00000
    471       1.7813      2.00000
    472       1.8291      2.00000
    473       1.8769      2.00000
    474       3.4786      0.00000
    475       4.5026      0.00000
    476       5.0312      0.00000
    477       5.0994      0.00000
    478       5.5193      0.00000
    479       5.5972      0.00000
```

The mean potential at the atoms differs from the perfect cell's so that −0.009 eV is added to each, and the perfect cell's highest filled level, 1.848 eV, is taken away. The shares are from VASP's projections on the atoms.

| Band | Level (eV) | Filling | Atoms spanned | Largest shares |
|---|---|---|---|---|
| 473 | 0.02 | 1.00 | 62.6 | O33 4%, O53 4%, O56 3% |
| 474 | 1.62 | 0.00 | 69.2 | none above 3% |

E_defect − E_perfect = −1532.2650 − (−1520.2515) = −12.013 eV.

With the second sampling of k the same atoms gave this.

```
   1 F= -.15328837E+04 E0= -.15328837E+04  d E =-.385807E-26
```

There the difference is −1532.8837 − (−1520.8689) = −12.015 eV. The error bar is √(0.001² + 0.001²), which is rounded to 0.01 eV.

Against the pure elements, with E_F = 0, E_f = −12.013 + (−4.028) − (−19.718) = 3.68 ± 0.01 eV. It becomes 3.68 + (−5.52) − (−1.98) = 0.14 eV when O-rich and 3.68 + (−3.48) − (0.06) = 0.14 eV when O-poor.

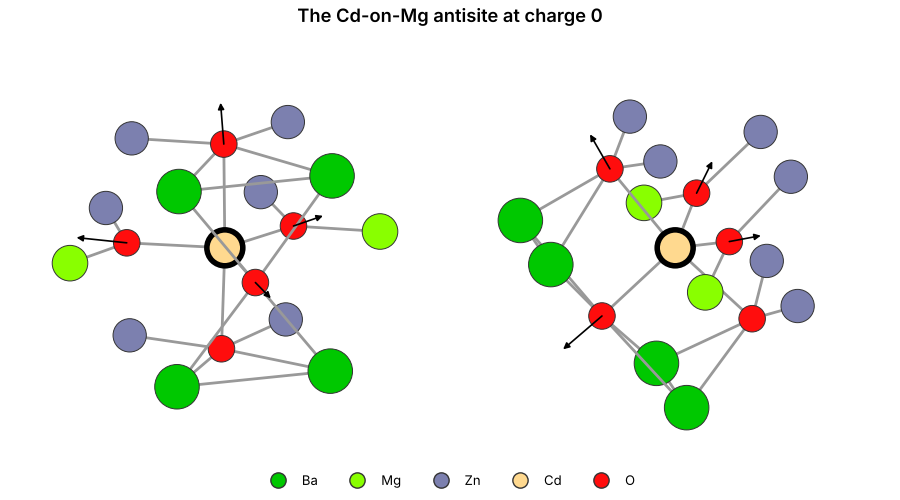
The relaxed atoms within 3.6 Å of the Cd-on-Mg antisite at charge 0, in two views. The defect's own atom has a thick black ring. An arrow starts at an atom's new place and shows the move that brought it there, 6 times enlarged, where that is over 0.1 Å.

##### Charge −1

VASP printed this energy after each step of the relaxation, in eV, and then these last iterations.

```
   1 F= -.15284108E+04 E0= -.15284092E+04  d E =-.326903E-02  mag=     0.8518
   1 F= -.15286421E+04 E0= -.15286412E+04  d E =-.152864E+04  mag=     0.9437
   2 F= -.15287446E+04 E0= -.15287436E+04  d E =-.152874E+04  mag=     0.9371
   3 F= -.15287750E+04 E0= -.15287739E+04  d E =-.152878E+04  mag=     0.9286
   4 F= -.15287796E+04 E0= -.15287786E+04  d E =-.152878E+04  mag=     0.9345
   5 F= -.15287816E+04 E0= -.15287806E+04  d E =-.152878E+04  mag=     0.9354
   6 F= -.15287823E+04 E0= -.15287813E+04  d E =-.152878E+04  mag=     0.9330
   7 F= -.15287824E+04 E0= -.15287814E+04  d E =-.152878E+04  mag=     0.9332
   8 F= -.15287827E+04 E0= -.15287817E+04  d E =-.152878E+04  mag=     0.9319
   9 F= -.15287830E+04 E0= -.15287819E+04  d E =-.152878E+04  mag=     0.9335
   1 F= -.15287831E+04 E0= -.15287821E+04  d E =-.211235E-02  mag=     0.9329

       N       E                     dE             d eps       ncg     rms          rms(c)
DAV:   1    -0.152879421164E+04   -0.15288E+04   -0.38982E-01  2032   0.127E+00    0.521E-01
DAV:   2    -0.152878727342E+04    0.69382E-02   -0.44620E-02  2112   0.575E-01    0.326E-01
DAV:   3    -0.152878386728E+04    0.34061E-02   -0.72198E-03  2064   0.221E-01    0.182E-01
DAV:   4    -0.152878315700E+04    0.71028E-03   -0.76689E-03  2416   0.193E-01    0.868E-02
DAV:   5    -0.152878314322E+04    0.13780E-04   -0.17747E-03  1992   0.971E-02
   1 F= -.15287831E+04 E0= -.15287821E+04  d E =-.211235E-02  mag=     0.9329

  free  energy   TOTEN  =     -1528.78314322 eV
  energy  without entropy=    -1528.78103087  energy(sigma->0) =    -1528.78208705
```

It started from the perfect crystal's positions, with the bonds round one or two ions bent to hold the extra charge, slightly shaken. In 11 steps F fell by 0.37 eV, E0 ended at −1528.7821 eV, and the largest force ended at 0.030 eV/Å. The cell's moment is 0.93 μB. The relaxation and the second sampling of k took 29 min of wall time on 16 CPU cores.

Its atoms are O 1 to 60, Mg 61 to 71, Zn 72 to 83, Cd 84 to 108 and Ba 109 to 120. These are the relaxed atoms nearest to the defect, and any others that moved far or hold much spin, with the moments that VASP found in their spheres.

| Atom | From the defect (Å) | Offset x, y, z (Å) | Moved (Å) | Moment (μB) |
|---|---|---|---|---|
| Cd104 (the defect's) | 0.00 | 0.00 0.00 0.00 | 0.02 | 0.00 |
| O56 | 2.15 | 0.00 2.15 −0.02 | 0.17 | 0.01 |
| O48 | 2.16 | −1.88 −1.05 −0.08 | 0.19 | 0.00 |
| O58 | 2.16 | 1.88 −1.05 −0.07 | 0.19 | 0.00 |
| O35 | 2.34 | 0.00 −0.16 2.33 | 0.15 | 0.00 |
| O55 | 2.39 | 0.01 −0.16 −2.38 | 0.09 | 0.00 |
| Zn82 | 3.08 | 1.77 −1.15 −2.24 | 0.05 | 0.00 |
| Zn80 | 3.08 | −1.77 −1.15 −2.25 | 0.05 | 0.00 |
| Zn78 | 3.11 | 1.76 −1.15 2.29 | 0.05 | 0.00 |
| Zn74 | 3.11 | −1.77 −1.15 2.29 | 0.04 | 0.00 |
| Zn81 | 3.44 | −1.75 −2.96 0.02 | 0.07 | 0.00 |
| Zn83 | 3.45 | 1.75 −2.97 0.02 | 0.08 | 0.00 |
| Mg65 | 3.50 | 3.50 0.00 0.02 | 0.04 | 0.00 |
| Mg69 | 3.51 | −3.51 0.00 0.01 | 0.04 | 0.00 |

These pairs are much closer than any of their kind in the perfect crystal: Cd–Zn at 3.08 Å, Zn–Cd at 3.08 Å, Zn–Cd at 3.11 Å and Zn–Cd at 3.11 Å.

VASP's levels round the last filled one were these, in eV.

```
 spin component 1
 k-point     1 :       0.2720    0.2700   -0.4580
  band No.  band energies     occupation
    469       1.6492      1.00000
    470       1.7472      1.00000
    471       1.7858      1.00000
    472       1.8222      1.00000
    473       1.9077      1.00000
    474       3.4896      0.96642
    475       4.4823      0.00000
    476       5.0410      0.00000
    477       5.1123      0.00000
    478       5.5209      0.00000
    479       5.5988      0.00000
    480       5.6191      0.00000
 spin component 2
 k-point     1 :       0.2720    0.2700   -0.4580
  band No.  band energies     occupation
    468       1.5826      1.00000
    469       1.6610      1.00000
    470       1.7500      1.00000
    471       1.8076      1.00000
    472       1.8459      1.00000
    473       1.9247      1.00000
    474       3.5413      0.03358
    475       4.5045      0.00000
    476       5.0874      0.00000
    477       5.1530      0.00000
    478       5.5461      0.00000
    479       5.6190      0.00000
```

The mean potential at the atoms differs from the perfect cell's so that −0.011 eV is added to each, and the perfect cell's highest filled level, 1.848 eV, is taken away. The shares are from VASP's projections on the atoms.

| Spin | Band | Level (eV) | Filling | Atoms spanned | Largest shares |
|---|---|---|---|---|---|
| up | 474 | 1.63 | 0.97 | 68.9 | none above 3% |
| up | 475 | 2.62 | 0.00 | 81.7 | none above 3% |
| down | 473 | 0.07 | 1.00 | 52.6 | O33 4%, O53 4%, O43 3% |
| down | 474 | 1.68 | 0.03 | 69 | none above 3% |

The orbital that holds the electron, or part of it, spans 68.9 atoms and lies near the conduction band's edge, so the electron has gone to the band. From this start the defect doesn't localise that carrier, so this isn't counted as a charge state of its own. The carrier is taken as free, which leaves out any weaker binding.

##### Its transition levels

Only charge 0 counts as a state of its own, so no level is found.

#### The Cd-on-Zn antisite, on site Zn1

##### Charge 0

VASP printed this energy after each step of the relaxation, in eV, and then these last iterations.

```
   1 F= -.15300945E+04 E0= -.15300945E+04  d E =-.103448E-40
   1 F= -.15302145E+04 E0= -.15302145E+04  d E =-.153021E+04
   2 F= -.15302357E+04 E0= -.15302357E+04  d E =-.153024E+04
   3 F= -.15302434E+04 E0= -.15302434E+04  d E =-.153024E+04
   4 F= -.15302441E+04 E0= -.15302441E+04  d E =-.153024E+04
   5 F= -.15302448E+04 E0= -.15302448E+04  d E =-.153024E+04
   1 F= -.15302450E+04 E0= -.15302450E+04  d E =-.147369E-11

       N       E                     dE             d eps       ncg     rms          rms(c)
...
DAV:   2    -0.153025305652E+04    0.69281E-02   -0.93239E-02  1200   0.876E-01    0.452E-01
DAV:   3    -0.153024718727E+04    0.58693E-02   -0.84035E-03  1152   0.321E-01    0.280E-01
DAV:   4    -0.153024477817E+04    0.24091E-02   -0.17110E-02  1256   0.432E-01    0.107E-01
DAV:   5    -0.153024523363E+04   -0.45547E-03   -0.70953E-03   984   0.151E-01    0.119E-01
DAV:   6    -0.153024502486E+04    0.20878E-03   -0.29861E-03  1024   0.116E-01    0.551E-02
DAV:   7    -0.153024502049E+04    0.43612E-05   -0.35835E-04   512   0.560E-02
   1 F= -.15302450E+04 E0= -.15302450E+04  d E =-.147369E-11

  free  energy   TOTEN  =     -1530.24502049 eV
  energy  without entropy=    -1530.24502049  energy(sigma->0) =    -1530.24502049
```

At this charge every ion could keep its nominal one. It started from PET-MAD's structure, slightly shaken. In 7 steps F fell by 0.15 eV, E0 ended at −1530.2450 eV, and the largest force ended at 0.016 eV/Å. Its electrons are even in number, and this run had no unpaired spins. The relaxation and the second sampling of k took 13 min of wall time on 16 CPU cores.

Its atoms are O 1 to 60, Mg 61 to 72, Zn 73 to 83, Cd 84 to 108 and Ba 109 to 120. These are the relaxed atoms nearest to the defect, and any others that moved far.

| Atom | From the defect (Å) | Offset x, y, z (Å) | Moved (Å) |
|---|---|---|---|
| Cd104 (the defect's) | 0.00 | 0.00 0.00 0.00 | 0.09 |
| O57 | 2.14 | 0.00 −2.14 −0.10 | 0.27 |
| O55 | 2.20 | −1.85 1.18 −0.05 | 0.15 |
| O25 | 2.20 | 1.85 1.18 −0.04 | 0.15 |
| O58 | 2.30 | 0.00 0.27 2.29 | 0.10 |
| O8 | 2.35 | 0.00 0.26 −2.33 | 0.03 |
| Zn74 | 2.86 | 0.00 −1.73 −2.27 | 0.08 |
| Zn83 | 2.88 | −0.01 −1.72 2.31 | 0.05 |
| Mg63 | 3.11 | 1.75 1.21 −2.26 | 0.05 |
| Mg61 | 3.11 | −1.75 1.21 −2.27 | 0.05 |
| Mg65 | 3.12 | 1.75 1.21 2.29 | 0.04 |
| Mg71 | 3.13 | −1.75 1.22 2.29 | 0.04 |
| Ba119 | 3.30 | 0.00 3.30 −0.01 | 0.02 |
| Mg72 | 3.37 | 1.77 −2.87 0.02 | 0.08 |

These pairs are much closer than any of their kind in the perfect crystal: Zn–Cd at 2.86 Å, Cd–Zn at 2.88 Å, Mg–Cd at 3.11 Å and Mg–Cd at 3.11 Å.

VASP's levels round the last filled one were these, in eV.

```
 k-point     1 :       0.2720    0.2700   -0.4580
  band No.  band energies     occupation
    463       1.6505      2.00000
    464       1.6749      2.00000
    465       1.7682      2.00000
    466       1.7822      2.00000
    467       1.8350      2.00000
    468       1.8827      2.00000
    469       3.5030      0.00000
    470       4.5480      0.00000
    471       5.0530      0.00000
    472       5.1205      0.00000
    473       5.5389      0.00000
    474       5.6196      0.00000
```

The mean potential at the atoms differs from the perfect cell's so that −0.025 eV is added to each, and the perfect cell's highest filled level, 1.848 eV, is taken away. The shares are from VASP's projections on the atoms.

| Band | Level (eV) | Filling | Atoms spanned | Largest shares |
|---|---|---|---|---|
| 468 | 0.01 | 1.00 | 69.8 | none above 3% |
| 469 | 1.63 | 0.00 | 69.1 | none above 3% |

E_defect − E_perfect = −1530.2450 − (−1520.2515) = −9.994 eV.

With the second sampling of k the same atoms gave this.

```
   1 F= -.15308589E+04 E0= -.15308589E+04  d E =-.158884E-14
```

There the difference is −1530.8589 − (−1520.8689) = −9.990 eV. The error bar is √(0.003² + 0.000²), which is rounded to 0.01 eV.

Against the pure elements, with E_F = 0, E_f = −9.994 + (−8.562) − (−19.718) = 1.16 ± 0.01 eV. It becomes 1.16 + (−2.72) − (−1.98) = 0.42 eV when O-rich and 1.16 + (−0.71) − (0.06) = 0.39 eV when O-poor.

##### Charge −1

VASP printed this energy after each step of the relaxation, in eV, and then these last iterations.

```
   1 F= -.15262688E+04 E0= -.15262672E+04  d E =-.319127E-02  mag=     0.8610
   1 F= -.15265477E+04 E0= -.15265467E+04  d E =-.152655E+04  mag=     0.9451
   2 F= -.15266985E+04 E0= -.15266975E+04  d E =-.152670E+04  mag=     0.9402
   3 F= -.15267225E+04 E0= -.15267215E+04  d E =-.152672E+04  mag=     0.9346
   4 F= -.15267288E+04 E0= -.15267278E+04  d E =-.152673E+04  mag=     0.9355
   5 F= -.15267324E+04 E0= -.15267314E+04  d E =-.152673E+04  mag=     0.9370
   6 F= -.15267337E+04 E0= -.15267327E+04  d E =-.152673E+04  mag=     0.9380
   7 F= -.15267348E+04 E0= -.15267338E+04  d E =-.152673E+04  mag=     0.9397
   8 F= -.15267353E+04 E0= -.15267343E+04  d E =-.152674E+04  mag=     0.9360
   1 F= -.15267358E+04 E0= -.15267348E+04  d E =-.201241E-02  mag=     0.9367

       N       E                     dE             d eps       ncg     rms          rms(c)
...
DAV:   2    -0.152675153930E+04    0.11566E-01   -0.16995E-01  2144   0.110E+00    0.662E-01
DAV:   3    -0.152674118415E+04    0.10355E-01   -0.13793E-02  2264   0.364E-01    0.416E-01
DAV:   4    -0.152673602164E+04    0.51625E-02   -0.34117E-02  2680   0.571E-01    0.178E-01
DAV:   5    -0.152673656697E+04   -0.54534E-03   -0.12840E-02  2080   0.227E-01    0.195E-01
DAV:   6    -0.152673595534E+04    0.61163E-03   -0.66897E-03  2000   0.180E-01    0.770E-02
DAV:   7    -0.152673577982E+04    0.17552E-03   -0.76223E-04  1336   0.954E-02
   1 F= -.15267358E+04 E0= -.15267348E+04  d E =-.201241E-02  mag=     0.9367

  free  energy   TOTEN  =     -1526.73577982 eV
  energy  without entropy=    -1526.73376741  energy(sigma->0) =    -1526.73477362
```

It started from the perfect crystal's positions, with the bonds round one or two ions bent to hold the extra charge, slightly shaken. In 10 steps F fell by 0.47 eV, E0 ended at −1526.7348 eV, and the largest force ended at 0.032 eV/Å. The cell's moment is 0.94 μB. The relaxation and the second sampling of k took 47 min of wall time on 16 CPU cores.

Its atoms are O 1 to 60, Mg 61 to 72, Zn 73 to 83, Cd 84 to 108 and Ba 109 to 120. These are the relaxed atoms nearest to the defect, and any others that moved far or hold much spin, with the moments that VASP found in their spheres.

| Atom | From the defect (Å) | Offset x, y, z (Å) | Moved (Å) | Moment (μB) |
|---|---|---|---|---|
| Cd104 (the defect's) | 0.00 | 0.00 0.00 0.00 | 0.08 | 0.00 |
| O57 | 2.14 | 0.00 −2.14 −0.10 | 0.26 | 0.00 |
| O55 | 2.19 | −1.85 1.16 −0.06 | 0.14 | 0.00 |
| O25 | 2.19 | 1.85 1.16 −0.05 | 0.15 | 0.00 |
| O58 | 2.30 | 0.00 0.26 2.29 | 0.10 | 0.00 |
| O8 | 2.35 | 0.00 0.25 −2.33 | 0.04 | 0.00 |
| Zn74 | 2.87 | 0.00 −1.74 −2.28 | 0.08 | 0.00 |
| Zn83 | 2.89 | −0.01 −1.73 2.31 | 0.05 | 0.00 |
| Mg63 | 3.10 | 1.75 1.21 −2.26 | 0.04 | 0.00 |
| Mg61 | 3.11 | −1.75 1.20 −2.26 | 0.05 | 0.00 |
| Mg65 | 3.13 | 1.75 1.21 2.29 | 0.04 | 0.00 |
| Mg71 | 3.13 | −1.75 1.21 2.30 | 0.04 | 0.00 |
| Ba119 | 3.30 | 0.00 3.30 −0.01 | 0.02 | 0.00 |
| Mg72 | 3.37 | 1.78 −2.87 0.02 | 0.07 | 0.00 |

These pairs are much closer than any of their kind in the perfect crystal: Zn–Cd at 2.87 Å, Cd–Zn at 2.89 Å, Mg–Cd at 3.10 Å and Mg–Cd at 3.11 Å.

VASP's levels round the last filled one were these, in eV.

```
 spin component 1
 k-point     1 :       0.2720    0.2700   -0.4580
  band No.  band energies     occupation
    464       1.6598      1.00000
    465       1.7521      1.00000
    466       1.8127      1.00000
    467       1.8243      1.00000
    468       1.9201      1.00000
    469       3.5169      0.96834
    470       4.5280      0.00000
    471       5.0654      0.00000
    472       5.1362      0.00000
    473       5.5400      0.00000
    474       5.5979      0.00000
    475       5.6358      0.00000
 spin component 2
 k-point     1 :       0.2720    0.2700   -0.4580
  band No.  band energies     occupation
    463       1.5898      1.00000
    464       1.6718      1.00000
    465       1.7546      1.00000
    466       1.8342      1.00000
    467       1.8500      1.00000
    468       1.9372      1.00000
    469       3.5695      0.03166
    470       4.5504      0.00000
    471       5.1125      0.00000
    472       5.1773      0.00000
    473       5.5646      0.00000
    474       5.6126      0.00000
```

The mean potential at the atoms differs from the perfect cell's so that −0.028 eV is added to each, and the perfect cell's highest filled level, 1.848 eV, is taken away. The shares are from VASP's projections on the atoms.

| Spin | Band | Level (eV) | Filling | Atoms spanned | Largest shares |
|---|---|---|---|---|---|
| up | 469 | 1.64 | 0.97 | 68.9 | none above 3% |
| up | 470 | 2.65 | 0.00 | 82.2 | none above 3% |
| down | 468 | 0.06 | 1.00 | 52.6 | O32 3%, O52 3%, O2 3% |
| down | 469 | 1.69 | 0.03 | 68.9 | none above 3% |

The orbital that holds the electron, or part of it, spans 68.9 atoms and lies near the conduction band's edge, so the electron has gone to the band. From this start the defect doesn't localise that carrier, so this isn't counted as a charge state of its own. The carrier is taken as free, which leaves out any weaker binding.

##### Its transition levels

Only charge 0 counts as a state of its own, so no level is found.

#### The O vacancy, on site O1

##### Charge +2

VASP printed this energy after each step of the relaxation, in eV, and then these last iterations.

```
   1 F= -.15157605E+04 E0= -.15157539E+04  d E =-.130366E-01
   1 F= -.15163385E+04 E0= -.15163385E+04  d E =-.151634E+04
   2 F= -.15165329E+04 E0= -.15165329E+04  d E =-.151653E+04
   3 F= -.15165888E+04 E0= -.15165888E+04  d E =-.151659E+04
   4 F= -.15166159E+04 E0= -.15166159E+04  d E =-.151662E+04
   5 F= -.15166170E+04 E0= -.15166170E+04  d E =-.151662E+04
   6 F= -.15166196E+04 E0= -.15166196E+04  d E =-.151662E+04
   7 F= -.15166192E+04 E0= -.15166192E+04  d E =-.151662E+04
   8 F= -.15166199E+04 E0= -.15166199E+04  d E =-.151662E+04
   1 F= -.15166199E+04 E0= -.15166199E+04  d E =-.872354E-32

       N       E                     dE             d eps       ncg     rms          rms(c)
...
DAV:   2    -0.151663743540E+04    0.24973E-01   -0.18781E-01  1024   0.130E+00    0.838E-01
DAV:   3    -0.151662184698E+04    0.15588E-01   -0.26782E-02  1056   0.478E-01    0.466E-01
DAV:   4    -0.151661985957E+04    0.19874E-02   -0.36183E-02  1216   0.451E-01    0.191E-01
DAV:   5    -0.151661993365E+04   -0.74084E-04   -0.81745E-03  1120   0.199E-01    0.135E-01
DAV:   6    -0.151661997052E+04   -0.36869E-04   -0.29554E-03  1016   0.137E-01    0.683E-02
DAV:   7    -0.151661992037E+04    0.50153E-04   -0.31206E-04   520   0.684E-02
   1 F= -.15166199E+04 E0= -.15166199E+04  d E =-.872354E-32

  free  energy   TOTEN  =     -1516.61992037 eV
  energy  without entropy=    -1516.61992037  energy(sigma->0) =    -1516.61992037
```

At this charge every ion could keep its nominal one. It started from the perfect crystal's positions, slightly shaken. In 10 steps F fell by 0.86 eV, E0 ended at −1516.6199 eV, and the largest force ended at 0.029 eV/Å. Its electrons are even in number, and this run had no unpaired spins. The relaxation and the second sampling of k took 17 min of wall time on 16 CPU cores.

Its atoms are O 1 to 59, Mg 60 to 71, Zn 72 to 83, Cd 84 to 107 and Ba 108 to 119. These are the relaxed atoms nearest to the defect, and any others that moved far.

| Atom | From the defect (Å) | Offset x, y, z (Å) | Moved (Å) |
|---|---|---|---|
| Cd85 | 2.24 | 0.00 −0.12 −2.24 | 0.05 |
| Cd105 | 2.24 | 0.01 −0.12 2.24 | 0.05 |
| Cd100 | 2.47 | −1.85 1.63 0.00 | 0.13 |
| Cd104 | 2.47 | 1.86 1.63 0.00 | 0.14 |
| Cd102 | 2.56 | −1.83 −1.79 0.00 | 0.11 |
| Cd106 | 2.56 | 1.83 −1.79 0.00 | 0.12 |
| O42 | 3.06 | −1.65 1.41 2.16 | 0.15 |
| O2 | 3.06 | 1.65 1.41 −2.16 | 0.15 |
| O32 | 3.06 | −1.65 1.42 −2.15 | 0.14 |
| O51 | 3.07 | 1.66 1.42 2.16 | 0.14 |
| O52 | 3.16 | 0.00 −3.16 0.00 | 0.13 |
| O34 | 3.29 | −1.69 −1.75 −2.21 | 0.07 |
| O53 | 3.29 | 1.70 −1.75 2.21 | 0.07 |
| O44 | 3.29 | −1.69 −1.74 2.22 | 0.07 |

VASP's levels round the last filled one were these, in eV.

```
 k-point     1 :       0.2720    0.2700   -0.4580
  band No.  band energies     occupation
    459       1.6083      2.00000
    460       1.6494      2.00000
    461       1.6677      2.00000
    462       1.7484      2.00000
    463       1.7509      2.00000
    464       1.9544      2.00000
    465       2.7672      0.00000
    466       3.9174      0.00000
    467       4.3587      0.00000
    468       4.7881      0.00000
    469       4.9593      0.00000
    470       5.1586      0.00000
```

The mean potential at the atoms differs from the perfect cell's so that +0.037 eV is added to each, and the perfect cell's highest filled level, 1.848 eV, is taken away. The shares are from VASP's projections on the atoms.

| Band | Level (eV) | Filling | Atoms spanned | Largest shares |
|---|---|---|---|---|
| 464 | 0.14 | 1.00 | 31.6 | O8 5%, O38 5%, O57 5% |
| 465 | 0.96 | 0.00 | 43.1 | O32 4%, O51 4%, O42 4% |

VASP's potentials at the atoms were these, in eV.

```
       1 -75.9521       2 -75.7804       3 -75.4265       4 -76.0997       5 -74.9344
       6 -74.4780       7 -75.1647       8 -75.1281       9 -74.5879      10 -74.9641
      11 -75.9754      12 -75.3956      13 -75.4443      14 -75.8867      15 -74.9260
      16 -74.4066      17 -75.1697      18 -75.1409      19 -74.5872      20 -75.0124
      21 -76.0400      22 -75.3973      23 -75.4421      24 -75.8875      25 -74.9270
      26 -74.3994      27 -75.1609      28 -75.1407      29 -74.4444      30 -75.0247
      31 -75.9532      32 -75.7447      33 -75.4254      34 -76.0796      35 -74.9323
      36 -74.3986      37 -75.1628      38 -75.1329      39 -74.6869      40 -74.9763
      41 -76.0390      42 -75.7833      43 -75.4418      44 -76.0995      45 -74.9356
      46 -74.4077      47 -75.1601      48 -75.1354      49 -74.5618      50 -74.9698
      51 -75.7431      52 -75.6155      53 -76.0773      54 -74.9266      55 -74.4774
      56 -75.1629      57 -75.1313      58 -74.5630      59 -74.9820      60 -39.6016
      61 -39.6652      62 -39.5727      63 -39.6633      64 -39.5740      65 -39.6201
      66 -39.5708      67 -39.7116      68 -39.5707      69 -39.6074      70 -39.6009
      71 -39.6127      72 -40.1531      73 -40.1746      74 -40.1544      75 -40.1856
      76 -40.1463      77 -40.1888      78 -40.1496      79 -40.1805      80 -40.1333
      81 -40.1928      82 -40.1421      83 -40.1755      84 -43.5391      85 -43.7280
      86 -43.2615      87 -43.4742      88 -43.5367      89 -43.2513      90 -43.2617
      91 -43.4983      92 -43.5183      93 -43.2394      94 -43.2044      95 -43.4938
      96 -43.6309      97 -43.2403      98 -43.2567      99 -43.4903     100 -43.9400
     101 -43.2514     102 -43.5724     103 -43.4978     104 -43.9425     105 -43.7270
     106 -43.5692     107 -43.4725     108 -40.6710     109 -40.7448     110 -40.6724
     111 -40.7876     112 -40.5986     113 -40.8146     114 -40.6596     115 -40.8103
     116 -40.6953     117 -40.7915     118 -40.6972     119 -40.7473
```

The point-charge model gives −0.049 eV for the images. Beyond 4.81 Å the 89 far atoms' potentials differ from the model's by +0.046 V, with a scatter of 0.061 V. So E_corr = −0.049 − (+2)(0.046) = −0.141 eV.

E_defect − E_perfect = −1516.6199 − (−1520.2515) = 3.632 eV.

With the second sampling of k the same atoms gave this.

```
   1 F= -.15172288E+04 E0= -.15172288E+04  d E =-.166550E-13
```

There the difference is −1517.2288 − (−1520.8689) = 3.640 eV. The error bar is √(0.008² + 0.122² + 0.000²), which is rounded to 0.12 eV.

Against the pure elements, with E_F = 0, E_f = 3.632 + (−0.141) + (−5.676) + (+2)(1.204) = 0.22 ± 0.12 eV. It becomes 0.22 + (−0.55) = −0.33 eV when O-rich and 0.22 + (−2.60) = −2.38 eV when O-poor.

##### Charge +1

VASP printed this energy after each step of the relaxation, in eV, and then these last iterations.

```
   1 F= -.15136718E+04 E0= -.15136718E+04  d E =-.291465E-18  mag=     1.0000
   1 F= -.15137454E+04 E0= -.15137454E+04  d E =-.151375E+04  mag=     1.0000
   2 F= -.15139385E+04 E0= -.15139385E+04  d E =-.151394E+04  mag=     0.9999
   3 F= -.15139679E+04 E0= -.15139679E+04  d E =-.151397E+04  mag=     1.0005
   4 F= -.15139886E+04 E0= -.15139886E+04  d E =-.151399E+04  mag=     1.0000
   5 F= -.15139883E+04 E0= -.15139883E+04  d E =-.151399E+04  mag=     1.0002
   6 F= -.15139898E+04 E0= -.15139898E+04  d E =-.151399E+04  mag=     1.0001
   1 F= -.15139896E+04 E0= -.15139896E+04  d E =-.201340E-27  mag=     1.0000

       N       E                     dE             d eps       ncg     rms          rms(c)
DAV:   1    -0.151403208666E+04   -0.15140E+04   -0.21785E+00  2048   0.292E+00    0.118E+00
DAV:   2    -0.151400489395E+04    0.27193E-01   -0.16167E-01  2152   0.109E+00    0.749E-01
DAV:   3    -0.151399095893E+04    0.13935E-01   -0.33644E-02  2368   0.459E-01    0.384E-01
DAV:   4    -0.151398972830E+04    0.12306E-02   -0.26848E-02  2376   0.334E-01    0.181E-01
DAV:   5    -0.151398964573E+04    0.82571E-04   -0.61964E-03  2120   0.162E-01    0.965E-02
DAV:   6    -0.151398960955E+04    0.36182E-04   -0.10900E-03  1672   0.102E-01
   1 F= -.15139896E+04 E0= -.15139896E+04  d E =-.201340E-27  mag=     1.0000

  free  energy   TOTEN  =     -1513.98960955 eV
  energy  without entropy=    -1513.98960955  energy(sigma->0) =    -1513.98960955
```

It has 1 electron more than the nominal charges would give. It started from the perfect crystal's positions, slightly shaken. In 8 steps F fell by 0.32 eV, E0 ended at −1513.9896 eV, and the largest force ended at 0.042 eV/Å. The cell's moment is 1.00 μB. The relaxation and the second sampling of k took 54 min of wall time on 16 CPU cores.

Its atoms are O 1 to 59, Mg 60 to 71, Zn 72 to 83, Cd 84 to 107 and Ba 108 to 119. These are the relaxed atoms nearest to the defect, and any others that moved far or hold much spin, with the moments that VASP found in their spheres.

| Atom | From the defect (Å) | Offset x, y, z (Å) | Moved (Å) | Moment (μB) |
|---|---|---|---|---|
| Cd105 | 2.19 | 0.01 −0.10 2.19 | 0.06 | 0.02 |
| Cd85 | 2.19 | 0.00 −0.10 −2.19 | 0.06 | 0.02 |
| Cd104 | 2.34 | 1.73 1.57 0.00 | 0.01 | 0.03 |
| Cd100 | 2.34 | −1.73 1.57 0.00 | 0.01 | 0.03 |
| Cd102 | 2.51 | −1.79 −1.75 0.00 | 0.06 | 0.01 |
| Cd106 | 2.51 | 1.80 −1.75 0.00 | 0.07 | 0.01 |
| O42 | 3.12 | −1.68 1.44 2.20 | 0.09 | 0.05 |
| O2 | 3.12 | 1.69 1.44 −2.20 | 0.09 | 0.05 |
| O32 | 3.13 | −1.69 1.45 −2.20 | 0.08 | 0.05 |
| O51 | 3.13 | 1.69 1.45 2.20 | 0.08 | 0.05 |
| O52 | 3.21 | 0.00 −3.21 0.00 | 0.08 | 0.03 |
| O44 | 3.31 | −1.71 −1.76 2.22 | 0.05 | 0.02 |
| O4 | 3.31 | 1.71 −1.76 −2.22 | 0.05 | 0.02 |
| O34 | 3.31 | −1.71 −1.76 −2.22 | 0.05 | 0.02 |

VASP's levels round the last filled one were these, in eV.

```
 spin component 1
 k-point     1 :       0.2720    0.2700   -0.4580
  band No.  band energies     occupation
    460       1.6324      1.00000
    461       1.6538      1.00000
    462       1.6715      1.00000
    463       1.7019      1.00000
    464       1.8739      1.00000
    465       2.4701      1.00000
    466       3.7600      0.00000
    467       4.3346      0.00000
    468       4.7806      0.00000
    469       4.9471      0.00000
    470       5.0778      0.00000
    471       5.3643      0.00000
 spin component 2
 k-point     1 :       0.2720    0.2700   -0.4580
  band No.  band energies     occupation
    459       1.6182      1.00000
    460       1.6473      1.00000
    461       1.6630      1.00000
    462       1.6762      1.00000
    463       1.7164      1.00000
    464       1.8752      1.00000
    465       2.7946      0.00000
    466       3.9107      0.00000
    467       4.3878      0.00000
    468       4.8324      0.00000
    469       5.0253      0.00000
    470       5.1667      0.00000
```

The mean potential at the atoms differs from the perfect cell's so that +0.039 eV is added to each, and the perfect cell's highest filled level, 1.848 eV, is taken away. The shares are from VASP's projections on the atoms.

| Spin | Band | Level (eV) | Filling | Atoms spanned | Largest shares |
|---|---|---|---|---|---|
| up | 465 | 0.66 | 1.00 | 32.1 | O32 6%, O51 6%, O42 6% |
| up | 466 | 1.95 | 0.00 | 55.3 | Cd104 3%, Cd100 3%, O2 3% |
| down | 464 | 0.07 | 1.00 | 32.9 | O18 4%, O28 4%, O48 4% |
| down | 465 | 0.99 | 0.00 | 38.7 | O32 5%, O51 5%, O42 5% |

VASP's potentials at the atoms were these, in eV.

```
       1 -75.8156       2 -75.6241       3 -75.3590       4 -76.0060       5 -75.0223
       6 -74.4738       7 -75.2386       8 -75.2326       9 -74.4920      10 -75.0323
      11 -75.8788      12 -75.3361      13 -75.3846      14 -75.8412      15 -75.0172
      16 -74.4404      17 -75.2246      18 -75.2226      19 -74.4875      20 -75.0391
      21 -75.8876      22 -75.3382      23 -75.3953      24 -75.8419      25 -75.0151
      26 -74.4379      27 -75.2273      28 -75.2215      29 -74.4375      30 -75.0469
      31 -75.8141      32 -75.5990      33 -75.3596      34 -75.9770      35 -75.0248
      36 -74.4391      37 -75.2399      38 -75.2294      39 -74.5725      40 -75.0537
      41 -75.8867      42 -75.6255      43 -75.3942      44 -76.0067      45 -75.0184
      46 -74.4398      47 -75.2301      48 -75.2273      49 -74.4673      50 -75.0328
      51 -75.6000      52 -75.4756      53 -75.9762      54 -75.0309      55 -74.4740
      56 -75.2462      57 -75.2341      58 -74.4674      59 -75.0488      60 -39.7030
      61 -39.7079      62 -39.6850      63 -39.7049      64 -39.6857      65 -39.6856
      66 -39.6840      67 -39.7600      68 -39.6819      69 -39.6970      70 -39.7018
      71 -39.6995      72 -40.2561      73 -40.2755      74 -40.2492      75 -40.2528
      76 -40.2392      77 -40.2624      78 -40.2587      79 -40.2639      80 -40.2471
      81 -40.2595      82 -40.2618      83 -40.2723      84 -43.4506      85 -43.6393
      86 -43.1940      87 -43.4575      88 -43.4468      89 -43.1969      90 -43.1948
      91 -43.4773      92 -43.4293      93 -43.1976      94 -43.1879      95 -43.4678
      96 -43.5083      97 -43.1974      98 -43.1809      99 -43.4678     100 -43.8372
     101 -43.1970     102 -43.4975     103 -43.4769     104 -43.8374     105 -43.6399
     106 -43.4950     107 -43.4568     108 -40.7358     109 -40.7528     110 -40.7355
     111 -40.7717     112 -40.7069     113 -40.7833     114 -40.7230     115 -40.7785
     116 -40.7515     117 -40.7743     118 -40.7536     119 -40.7507
```

The point-charge model gives −0.012 eV for the images. Beyond 4.81 Å the 88 far atoms' potentials differ from the model's by +0.031 V, with a scatter of 0.035 V. So E_corr = −0.012 − (+1)(0.031) = −0.043 eV.

E_defect − E_perfect = −1513.9896 − (−1520.2515) = 6.262 eV.

With the second sampling of k the same atoms gave this.

```
   1 F= -.15145373E+04 E0= -.15145373E+04  d E =-.385137E-26  mag=     1.0000
```

There the difference is −1514.5373 − (−1520.8689) = 6.332 eV. The error bar is √(0.070² + 0.035² + 0.001²), which is rounded to 0.08 eV.

Against the pure elements, with E_F = 0, E_f = 6.262 + (−0.043) + (−5.676) + (+1)(1.204) = 1.75 ± 0.08 eV. It becomes 1.75 + (−0.55) = 1.19 eV when O-rich and 1.75 + (−2.60) = −0.85 eV when O-poor.

##### Charge 0

VASP printed this energy after each step of the relaxation, in eV, and then these last iterations.

```
   1 F= -.15112489E+04 E0= -.15112489E+04  d E =-.700431E-14
   1 F= -.15113013E+04 E0= -.15113013E+04  d E =-.151130E+04
   2 F= -.15113304E+04 E0= -.15113304E+04  d E =-.151133E+04
   3 F= -.15113394E+04 E0= -.15113394E+04  d E =-.151134E+04
   4 F= -.15113438E+04 E0= -.15113438E+04  d E =-.151134E+04
   5 F= -.15113441E+04 E0= -.15113441E+04  d E =-.151134E+04
   6 F= -.15113451E+04 E0= -.15113451E+04  d E =-.151135E+04
   1 F= -.15113450E+04 E0= -.15113450E+04  d E =-.505035E-31

       N       E                     dE             d eps       ncg     rms          rms(c)
DAV:   1    -0.151140715693E+04   -0.15114E+04   -0.20984E+00  1024   0.314E+00    0.138E+00
DAV:   2    -0.151136603066E+04    0.41126E-01   -0.26873E-01   984   0.157E+00    0.790E-01
DAV:   3    -0.151134853675E+04    0.17494E-01   -0.40203E-02  1136   0.600E-01    0.518E-01
DAV:   4    -0.151134518899E+04    0.33478E-02   -0.40708E-02  1128   0.429E-01    0.208E-01
DAV:   5    -0.151134497301E+04    0.21597E-03   -0.79327E-03  1136   0.190E-01    0.109E-01
DAV:   6    -0.151134497743E+04   -0.44171E-05   -0.21802E-03   944   0.102E-01
   1 F= -.15113450E+04 E0= -.15113450E+04  d E =-.505035E-31

  free  energy   TOTEN  =     -1511.34497743 eV
  energy  without entropy=    -1511.34497743  energy(sigma->0) =    -1511.34497743
```

It has 2 electrons more than the nominal charges would give. It started from PET-MAD's structure, slightly shaken. In 8 steps F fell by 0.10 eV, E0 ended at −1511.3450 eV, and the largest force ended at 0.041 eV/Å. Its electrons are even in number, and this run had no unpaired spins. The relaxation and the second sampling of k took 31 min of wall time on 16 CPU cores.

Its atoms are O 1 to 59, Mg 60 to 71, Zn 72 to 83, Cd 84 to 107 and Ba 108 to 119. These are the relaxed atoms nearest to the defect, and any others that moved far.

| Atom | From the defect (Å) | Offset x, y, z (Å) | Moved (Å) |
|---|---|---|---|
| Cd85 | 2.13 | 0.00 −0.06 −2.13 | 0.11 |
| Cd105 | 2.13 | 0.00 −0.06 2.13 | 0.11 |
| Cd104 | 2.21 | 1.60 1.52 0.00 | 0.14 |
| Cd100 | 2.21 | −1.60 1.52 0.00 | 0.14 |
| Cd106 | 2.46 | 1.77 −1.72 0.00 | 0.03 |
| Cd102 | 2.46 | −1.77 −1.72 0.00 | 0.04 |
| O2 | 3.19 | 1.73 1.47 −2.24 | 0.03 |
| O42 | 3.19 | −1.73 1.47 2.24 | 0.03 |
| O51 | 3.19 | 1.73 1.47 2.25 | 0.02 |
| O32 | 3.20 | −1.73 1.47 −2.25 | 0.02 |
| O52 | 3.25 | 0.00 −3.25 0.00 | 0.05 |
| O4 | 3.32 | 1.72 −1.77 −2.22 | 0.04 |
| O44 | 3.32 | −1.72 −1.77 2.22 | 0.03 |
| O53 | 3.33 | 1.73 −1.78 2.23 | 0.03 |

VASP's levels round the last filled one were these, in eV.

```
 k-point     1 :       0.2720    0.2700   -0.4580
  band No.  band energies     occupation
    460       1.5976      2.00000
    461       1.6183      2.00000
    462       1.6889      2.00000
    463       1.7420      2.00000
    464       1.7994      2.00000
    465       2.4869      2.00000
    466       3.7646      0.00000
    467       4.3601      0.00000
    468       4.8017      0.00000
    469       5.0064      0.00000
    470       5.0412      0.00000
    471       5.3943      0.00000
```

The mean potential at the atoms differs from the perfect cell's so that +0.039 eV is added to each, and the perfect cell's highest filled level, 1.848 eV, is taken away. The shares are from VASP's projections on the atoms.

| Band | Level (eV) | Filling | Atoms spanned | Largest shares |
|---|---|---|---|---|
| 465 | 0.68 | 1.00 | 28.5 | O32 7%, O51 7%, O42 6% |
| 466 | 1.96 | 0.00 | 55.6 | Cd104 4%, Cd100 4%, O2 3% |

E_defect − E_perfect = −1511.3450 − (−1520.2515) = 8.907 eV.

With the second sampling of k the same atoms gave this.

```
   1 F= -.15118299E+04 E0= -.15118299E+04  d E =-.568627E-14
```

There the difference is −1511.8299 − (−1520.8689) = 9.039 eV. The error bar is √(0.132² + 0.001²), which is rounded to 0.13 eV.

Against the pure elements, with E_F = 0, E_f = 8.907 + (−5.676) = 3.23 ± 0.13 eV. It becomes 3.23 + (−0.55) = 2.68 eV when O-rich and 3.23 + (−2.60) = 0.63 eV when O-poor.

##### Its transition levels

Its lowest states cross where E_F = (3.23 − (0.22))/2 = 1.50 eV, from +2 to 0.

#### The O interstitial, from void 2

##### Charge 0

VASP printed this energy after each step of the relaxation, in eV, and then these last iterations.

```
   1 F= -.15255270E+04 E0= -.15255270E+04  d E =-.286487E-24  mag=    -0.0006
   1 F= -.15255835E+04 E0= -.15255835E+04  d E =-.152558E+04  mag=    -0.0000
   2 F= -.15256141E+04 E0= -.15256141E+04  d E =-.152561E+04  mag=     0.0000
   3 F= -.15256194E+04 E0= -.15256194E+04  d E =-.152562E+04  mag=    -0.0000
   4 F= -.15256232E+04 E0= -.15256232E+04  d E =-.152562E+04  mag=    -0.0000
   5 F= -.15256238E+04 E0= -.15256238E+04  d E =-.152562E+04  mag=     0.0000
   6 F= -.15256256E+04 E0= -.15256256E+04  d E =-.152563E+04  mag=     0.0000
   7 F= -.15256255E+04 E0= -.15256255E+04  d E =-.152563E+04  mag=     0.0000
   8 F= -.15256261E+04 E0= -.15256261E+04  d E =-.152563E+04  mag=    -0.0000
   1 F= -.15256263E+04 E0= -.15256263E+04  d E =-.651163E-22  mag=     0.0000

       N       E                     dE             d eps       ncg     rms          rms(c)
...
DAV:   5    -0.152563704435E+04   -0.16488E-02   -0.71721E-02  2016   0.481E-01    0.429E-01
DAV:   6    -0.152563203204E+04    0.50123E-02   -0.40584E-02  2160   0.426E-01    0.203E-01
DAV:   7    -0.152562848876E+04    0.35433E-02   -0.52154E-03  2752   0.400E-01    0.198E-01
DAV:   8    -0.152562569127E+04    0.27975E-02   -0.14015E-02  2512   0.504E-01    0.658E-02
DAV:   9    -0.152562637069E+04   -0.67942E-03   -0.11669E-02  2352   0.265E-01    0.179E-01
DAV:  10    -0.152562632455E+04    0.46138E-04   -0.21707E-03  1744   0.104E-01
   1 F= -.15256263E+04 E0= -.15256263E+04  d E =-.651163E-22  mag=     0.0000

  free  energy   TOTEN  =     -1525.62632455 eV
  energy  without entropy=    -1525.62632455  energy(sigma->0) =    -1525.62632455
```

It has 2 holes more than the nominal charges would give. It started from PET-MAD's structure, slightly shaken. In 10 steps F fell by 0.10 eV, E0 ended at −1525.6263 eV, and the largest force ended at 0.024 eV/Å. The cell's moment is 0.00 μB. The relaxation and the second sampling of k took 38 min of wall time on 16 CPU cores.

Its atoms are O 1 to 61, Mg 62 to 73, Zn 74 to 85, Cd 86 to 109 and Ba 110 to 121. These are the relaxed atoms nearest to the defect, and any others that moved far or hold much spin, with the moments that VASP found in their spheres.

| Atom | From the defect (Å) | Offset x, y, z (Å) | Moved (Å) | Moment (μB) |
|---|---|---|---|---|
| O61 (the defect's) | 0.00 | 0.00 0.00 0.00 |  | 0.00 |
| O49 | 1.52 | −1.52 0.00 0.03 | 0.76 | 0.00 |
| Mg71 | 2.09 | −0.76 1.95 0.03 | 0.01 | 0.00 |
| Cd102 | 2.44 | −0.76 −2.31 0.02 | 0.06 | 0.00 |
| Ba111 | 2.60 | 1.02 −0.14 −2.38 | 0.17 | 0.00 |
| Ba121 | 2.61 | 1.00 −0.15 2.41 | 0.14 | 0.00 |
| O59 | 2.78 | 2.78 −0.04 0.01 | 0.08 | 0.00 |
| O57 | 3.07 | 0.97 2.92 −0.02 | 0.04 | 0.00 |
| O50 | 3.10 | −0.76 2.03 2.21 | 0.02 | 0.00 |
| O40 | 3.13 | −0.76 2.04 −2.25 | 0.03 | 0.00 |
| O32 | 3.27 | −0.76 −2.30 −2.19 | 0.04 | 0.00 |
| O42 | 3.29 | −0.76 −2.30 2.23 | 0.04 | 0.00 |
| Mg73 | 3.31 | 2.69 1.94 0.04 | 0.02 | 0.00 |
| Ba117 | 3.47 | −2.53 −0.16 −2.37 | 0.15 | 0.00 |

These pairs are much closer than any of their kind in the perfect crystal: O–O at 1.52 Å.

VASP's levels round the last filled one were these, in eV. The second spin's were the same.

```
 spin component 1
 k-point     1 :       0.2720    0.2700   -0.4580
  band No.  band energies     occupation
    466       1.6680      1.00000
    467       1.6864      1.00000
    468       1.7232      1.00000
    469       1.7583      1.00000
    470       1.8394      1.00000
    471       1.8814      1.00000
    472       3.4667      0.00000
    473       4.5805      0.00000
    474       5.0172      0.00000
    475       5.1003      0.00000
    476       5.5606      0.00000
    477       5.6737      0.00000
```

The mean potential at the atoms differs from the perfect cell's so that −0.020 eV is added to each, and the perfect cell's highest filled level, 1.848 eV, is taken away. The shares are from VASP's projections on the atoms.

| Band | Level (eV) | Filling | Atoms spanned | Largest shares |
|---|---|---|---|---|
| 471 | 0.01 | 1.00 | 46.5 | O48 4%, O38 4%, O58 4% |
| 472 | 1.60 | 0.00 | 68.3 | none above 3% |

E_defect − E_perfect = −1525.6263 − (−1520.2515) = −5.375 eV.

With the second sampling of k the same atoms gave this.

```
   1 F= -.15261585E+04 E0= -.15261585E+04  d E =-.128052E-33  mag=    -0.0000
```

There the difference is −1526.1585 − (−1520.8689) = −5.290 eV. The error bar is √(0.085² + 0.000²), which is rounded to 0.09 eV.

Against the pure elements, with E_F = 0, E_f = −5.375 − (−5.676) = 0.30 ± 0.09 eV. It becomes 0.30 − (−0.55) = 0.86 eV when O-rich and 0.30 − (−2.60) = 2.90 eV when O-poor.

##### Charge −1

VASP printed this energy after each step of the relaxation, in eV, and then these last iterations.

```
   1 F= -.15218714E+04 E0= -.15218703E+04  d E =-.219700E-02  mag=     0.9319
   1 F= -.15219198E+04 E0= -.15219189E+04  d E =-.152192E+04  mag=     0.9473
   2 F= -.15221141E+04 E0= -.15221132E+04  d E =-.152211E+04  mag=     0.9401
   3 F= -.15221380E+04 E0= -.15221369E+04  d E =-.152214E+04  mag=     0.9368
   4 F= -.15221519E+04 E0= -.15221509E+04  d E =-.152215E+04  mag=     0.9377
   5 F= -.15221527E+04 E0= -.15221517E+04  d E =-.152215E+04  mag=     0.9391
   6 F= -.15221560E+04 E0= -.15221550E+04  d E =-.152216E+04  mag=     0.9383
   7 F= -.15221555E+04 E0= -.15221545E+04  d E =-.152216E+04  mag=     0.9381
   8 F= -.15221566E+04 E0= -.15221556E+04  d E =-.152216E+04  mag=     0.9384
   1 F= -.15221566E+04 E0= -.15221556E+04  d E =-.195037E-02  mag=     0.9390

       N       E                     dE             d eps       ncg     rms          rms(c)
...
DAV:   3    -0.152216385413E+04    0.15545E-01   -0.21689E-02  2304   0.449E-01    0.537E-01
DAV:   4    -0.152215720783E+04    0.66463E-02   -0.42961E-02  2544   0.639E-01    0.199E-01
DAV:   5    -0.152215772370E+04   -0.51587E-03   -0.15948E-02  2048   0.254E-01    0.210E-01
DAV:   6    -0.152215706112E+04    0.66258E-03   -0.64658E-03  2184   0.186E-01    0.868E-02
DAV:   7    -0.152215679041E+04    0.27071E-03   -0.84996E-04  1376   0.102E-01    0.603E-02
DAV:   8    -0.152215658190E+04    0.20851E-03   -0.93186E-04  1544   0.120E-01
   1 F= -.15221566E+04 E0= -.15221556E+04  d E =-.195037E-02  mag=     0.9390

  free  energy   TOTEN  =     -1522.15658190 eV
  energy  without entropy=    -1522.15463153  energy(sigma->0) =    -1522.15560672
```

It started from PET-MAD's structure, with the bonds round one or two ions bent to hold the extra charge, slightly shaken. In 10 steps F fell by 0.29 eV, E0 ended at −1522.1556 eV, and the largest force ended at 0.020 eV/Å. The cell's moment is 0.94 μB. The relaxation and the second sampling of k took 42 min of wall time on 16 CPU cores.

Its atoms are O 1 to 61, Mg 62 to 73, Zn 74 to 85, Cd 86 to 109 and Ba 110 to 121. These are the relaxed atoms nearest to the defect, and any others that moved far or hold much spin, with the moments that VASP found in their spheres.

| Atom | From the defect (Å) | Offset x, y, z (Å) | Moved (Å) | Moment (μB) |
|---|---|---|---|---|
| O61 (the defect's) | 0.00 | 0.00 0.00 0.00 |  | 0.00 |
| O49 | 1.52 | −1.52 0.00 0.03 | 0.77 | 0.00 |
| Mg71 | 2.08 | −0.75 1.93 0.04 | 0.01 | 0.00 |
| Cd102 | 2.45 | −0.75 −2.34 0.02 | 0.07 | 0.01 |
| Ba111 | 2.60 | 1.03 −0.17 −2.38 | 0.17 | 0.00 |
| Ba121 | 2.62 | 1.02 −0.18 2.40 | 0.14 | 0.00 |
| O59 | 2.79 | 2.79 −0.04 0.01 | 0.07 | 0.01 |
| O57 | 3.06 | 0.98 2.90 −0.02 | 0.05 | 0.00 |
| O50 | 3.09 | −0.75 2.03 2.21 | 0.01 | 0.00 |
| O40 | 3.12 | −0.75 2.03 −2.25 | 0.02 | 0.00 |
| O32 | 3.27 | −0.75 −2.30 −2.19 | 0.05 | 0.01 |
| O42 | 3.29 | −0.75 −2.30 2.23 | 0.05 | 0.01 |
| Mg73 | 3.31 | 2.70 1.92 0.04 | 0.02 | 0.00 |
| Ba117 | 3.47 | −2.52 −0.18 −2.37 | 0.16 | 0.00 |

These pairs are much closer than any of their kind in the perfect crystal: O–O at 1.52 Å.

VASP's levels round the last filled one were these, in eV.

```
 spin component 1
 k-point     1 :       0.2720    0.2700   -0.4580
  band No.  band energies     occupation
    467       1.6683      1.00000
    468       1.7510      1.00000
    469       1.7860      1.00000
    470       1.8041      1.00000
    471       1.8829      1.00000
    472       3.4723      0.96951
    473       4.5617      0.00000
    474       5.0208      0.00000
    475       5.1078      0.00000
    476       5.5599      0.00000
    477       5.6885      0.00000
    478       5.7385      0.00000
 spin component 2
 k-point     1 :       0.2720    0.2700   -0.4580
  band No.  band energies     occupation
    466       1.6498      1.00000
    467       1.6725      1.00000
    468       1.7729      1.00000
    469       1.7955      1.00000
    470       1.8219      1.00000
    471       1.9002      1.00000
    472       3.5253      0.03049
    473       4.5867      0.00000
    474       5.0680      0.00000
    475       5.1489      0.00000
    476       5.5848      0.00000
    477       5.7243      0.00000
```

The mean potential at the atoms differs from the perfect cell's so that −0.022 eV is added to each, and the perfect cell's highest filled level, 1.848 eV, is taken away. The shares are from VASP's projections on the atoms.

| Spin | Band | Level (eV) | Filling | Atoms spanned | Largest shares |
|---|---|---|---|---|---|
| up | 472 | 1.60 | 0.97 | 68 | none above 3% |
| up | 473 | 2.69 | 0.00 | 75.3 | Cd90 3%, Cd98 3% |
| down | 471 | 0.03 | 1.00 | 49.7 | O23 4%, O3 4%, O13 3% |
| down | 472 | 1.65 | 0.03 | 68 | none above 3% |

The defect, or an ion beside it, has given up one or more of the electrons that its nominal charge would keep. The orbital that holds the electron, or part of it, spans 68 atoms and lies near the conduction band's edge, so the electron has gone to the band. From this start the defect doesn't localise that carrier, so this isn't counted as a charge state of its own. The carrier is taken as free, which leaves out any weaker binding.

##### Charge −2, started in void 1, away from the host's anions

VASP printed this energy after each step of the relaxation, in eV, and then these last iterations.

```
   1 F= -.15150276E+04 E0= -.15150276E+04  d E =-.189469E-04
   1 F= -.15168143E+04 E0= -.15168143E+04  d E =-.151681E+04
   2 F= -.15176106E+04 E0= -.15176106E+04  d E =-.151761E+04
   3 F= -.15179579E+04 E0= -.15179579E+04  d E =-.151796E+04
   4 F= -.15181650E+04 E0= -.15181650E+04  d E =-.151816E+04
   5 F= -.15182218E+04 E0= -.15182218E+04  d E =-.151822E+04
   6 F= -.15182504E+04 E0= -.15182504E+04  d E =-.151825E+04
   7 F= -.15182749E+04 E0= -.15182749E+04  d E =-.151827E+04
   8 F= -.15182967E+04 E0= -.15182967E+04  d E =-.151830E+04
   9 F= -.15183099E+04 E0= -.15183099E+04  d E =-.151831E+04
  10 F= -.15183240E+04 E0= -.15183240E+04  d E =-.151832E+04
  11 F= -.15183338E+04 E0= -.15183338E+04  d E =-.151833E+04
  12 F= -.15183387E+04 E0= -.15183387E+04  d E =-.151834E+04
  13 F= -.15182920E+04 E0= -.15182920E+04  d E =-.151829E+04
  14 F= -.15183466E+04 E0= -.15183466E+04  d E =-.151835E+04
  15 F= -.15183501E+04 E0= -.15183501E+04  d E =-.151835E+04
  16 F= -.15183557E+04 E0= -.15183557E+04  d E =-.151836E+04
  17 F= -.15183654E+04 E0= -.15183654E+04  d E =-.151837E+04
  18 F= -.15183727E+04 E0= -.15183727E+04  d E =-.151837E+04
  19 F= -.15183798E+04 E0= -.15183798E+04  d E =-.151838E+04
  20 F= -.15183877E+04 E0= -.15183877E+04  d E =-.151839E+04
  21 F= -.15183919E+04 E0= -.15183919E+04  d E =-.151839E+04
  22 F= -.15183974E+04 E0= -.15183974E+04  d E =-.151840E+04
  23 F= -.15184016E+04 E0= -.15184016E+04  d E =-.151840E+04
  24 F= -.15184015E+04 E0= -.15184015E+04  d E =-.151840E+04
  25 F= -.15184041E+04 E0= -.15184041E+04  d E =-.151840E+04
  26 F= -.15180209E+04 E0= -.15180209E+04  d E =-.151802E+04
  27 F= -.15184029E+04 E0= -.15184029E+04  d E =-.151840E+04
  28 F= -.15184060E+04 E0= -.15184060E+04  d E =-.151841E+04
  29 F= -.15183997E+04 E0= -.15183997E+04  d E =-.151840E+04
  30 F= -.15184125E+04 E0= -.15184125E+04  d E =-.151841E+04
  31 F= -.15184133E+04 E0= -.15184133E+04  d E =-.151841E+04
  32 F= -.15184132E+04 E0= -.15184132E+04  d E =-.151841E+04
  33 F= -.15178862E+04 E0= -.15178862E+04  d E =-.151789E+04
  34 F= -.15184105E+04 E0= -.15184105E+04  d E =-.151841E+04
  35 F= -.15184132E+04 E0= -.15184132E+04  d E =-.151841E+04
  36 F= -.15183717E+04 E0= -.15183717E+04  d E =-.151837E+04
  37 F= -.15184180E+04 E0= -.15184180E+04  d E =-.151842E+04
   1 F= -.15184201E+04 E0= -.15184201E+04  d E =-.797410E-11

       N       E                     dE             d eps       ncg     rms          rms(c)
DAV:   1    -0.151842004644E+04   -0.15184E+04   -0.43492E-04   512   0.783E-02    0.208E-02
DAV:   2    -0.151842006352E+04   -0.17075E-04   -0.17838E-04   496   0.268E-02    0.177E-02
DAV:   3    -0.151842006896E+04   -0.54430E-05   -0.53834E-05   484   0.117E-02
   1 F= -.15184201E+04 E0= -.15184201E+04  d E =-.797410E-11

  free  energy   TOTEN  =     -1518.42006896 eV
  energy  without entropy=    -1518.42006896  energy(sigma->0) =    -1518.42006896
```

At this charge every ion could keep its nominal one. It started from the perfect crystal's positions, slightly shaken. In 39 steps F fell by 3.39 eV, E0 ended at −1518.4201 eV, and the largest force ended at 0.053 eV/Å. Its electrons are even in number, and this run had no unpaired spins. The relaxation and the second sampling of k took 89 min of wall time on 16 CPU cores.

Its atoms are O 1 to 61, Mg 62 to 73, Zn 74 to 85, Cd 86 to 109 and Ba 110 to 121. These are the relaxed atoms nearest to the defect, and any others that moved far.

| Atom | From the defect (Å) | Offset x, y, z (Å) | Moved (Å) |
|---|---|---|---|
| O61 (the defect's) | 0.00 | 0.00 0.00 0.00 |  |
| Zn78 | 2.04 | 1.48 0.73 1.21 | 0.22 |
| Zn77 | 2.05 | 1.49 −0.73 −1.19 | 0.23 |
| Mg73 | 2.08 | −0.10 −1.88 0.89 | 0.30 |
| Mg64 | 2.08 | −0.09 1.87 −0.90 | 0.23 |
| Zn84 | 2.18 | −1.68 0.79 1.14 | 0.19 |
| Zn75 | 2.20 | −1.69 −0.79 −1.16 | 0.21 |
| O10 | 2.52 | −0.14 −2.18 −1.27 | 0.31 |
| O25 | 2.53 | −0.14 2.18 1.27 | 0.35 |
| O27 | 2.59 | 1.70 −1.31 1.45 | 0.44 |
| O18 | 2.59 | 1.72 1.31 −1.43 | 0.37 |
| O8 | 2.62 | −1.90 1.21 −1.34 | 0.23 |
| O57 | 2.63 | −1.92 −1.22 1.32 | 0.29 |
| O17 | 3.79 | 1.60 −1.04 −3.28 | 0.13 |

VASP's levels round the last filled one were these, in eV.

```
 k-point     1 :       0.2720    0.2700   -0.4580
  band No.  band energies     occupation
    467       1.8054      2.00000
    468       1.8589      2.00000
    469       2.0232      2.00000
    470       2.1104      2.00000
    471       2.3986      2.00000
    472       2.4733      2.00000
    473       3.3763      0.00000
    474       4.5382      0.00000
    475       4.9219      0.00000
    476       4.9890      0.00000
    477       5.4614      0.00000
    478       5.5535      0.00000
```

The mean potential at the atoms differs from the perfect cell's so that −0.062 eV is added to each, and the perfect cell's highest filled level, 1.848 eV, is taken away. The shares are from VASP's projections on the atoms.

| Band | Level (eV) | Filling | Atoms spanned | Largest shares |
|---|---|---|---|---|
| 469 | 0.11 | 1.00 | 19.1 | O61 15%, O8 9%, O57 6% |
| 470 | 0.20 | 1.00 | 17.8 | O27 11%, O18 11%, O61 11% |
| 471 | 0.49 | 1.00 | 8.8 | O61 28%, O27 10%, O18 8% |
| 472 | 0.56 | 1.00 | 5.1 | O61 35%, O25 19%, O10 18% |
| 473 | 1.47 | 0.00 | 67.7 | none above 3% |

VASP's potentials at the atoms were these, in eV.

```
       1 -75.8963       2 -75.3848       3 -75.3347       4 -75.8895       5 -74.8376
       6 -74.5210       7 -75.0875       8 -74.7643       9 -74.3701      10 -74.5593
      11 -75.9088      12 -75.4097      13 -75.3895      14 -75.9092      15 -74.5979
      16 -74.3851      17 -75.0890      18 -74.5442      19 -74.5117      20 -74.9388
      21 -75.8931      22 -75.3351      23 -75.3890      24 -75.8904      25 -74.5434
      26 -74.3874      27 -74.5460      28 -75.0625      29 -74.5330      30 -74.7355
      31 -75.8808      32 -75.3682      33 -75.3959      34 -75.8957      35 -74.7547
      36 -74.5588      37 -75.1825      38 -75.2263      39 -74.4474      40 -74.9038
      41 -75.9012      42 -75.4085      43 -75.3661      44 -75.8792      45 -74.9643
      46 -74.4472      47 -75.2555      48 -75.2303      49 -74.5455      50 -74.8748
      51 -75.9014      52 -75.3917      53 -75.4011      54 -75.9122      55 -74.8812
      56 -74.4773      57 -74.7807      58 -75.0522      59 -74.3807      60 -74.5874
      61 -74.1117      62 -39.4890      63 -39.3949      64 -39.3969      65 -39.6442
      66 -39.4361      67 -39.4134      68 -39.4162      69 -39.5052      70 -39.5245
      71 -39.4811      72 -39.5782      73 -39.3860      74 -40.0448      75 -40.2397
      76 -40.0259      77 -40.1640      78 -40.1714      79 -39.9846      80 -40.2079
      81 -40.2971      82 -40.3179      83 -40.2311      84 -40.2001      85 -40.0663
      86 -43.4237      87 -43.2940      88 -43.2813      89 -43.5052      90 -43.5590
      91 -43.2749      92 -43.2713      93 -43.5460      94 -43.4996      95 -43.2788
      96 -43.2880      97 -43.4396      98 -43.5081      99 -43.2453     100 -43.2762
     101 -43.5327     102 -43.5401     103 -43.2732     104 -43.2383     105 -43.5116
     106 -43.5343     107 -43.2703     108 -43.2851     109 -43.5382     110 -40.7199
     111 -40.5802     112 -40.7819     113 -40.6593     114 -40.6422     115 -40.7408
     116 -40.6778     117 -40.8845     118 -40.8834     119 -40.6699     120 -40.6024
     121 -40.7787
```

The point-charge model gives −0.049 eV for the images. Beyond 4.81 Å the 82 far atoms' potentials differ from the model's by −0.034 V, with a scatter of 0.089 V. So E_corr = −0.049 − (−2)(−0.034) = −0.117 eV.

E_defect − E_perfect = −1518.4201 − (−1520.2515) = 1.831 eV.

With the second sampling of k the same atoms gave this.

```
   1 F= -.15190146E+04 E0= -.15190146E+04  d E =-.664103E-15
```

There the difference is −1519.0146 − (−1520.8689) = 1.854 eV. The error bar is √(0.023² + 0.178² + 0.003²), which is rounded to 0.18 eV.

Against the pure elements, with E_F = 0, E_f = 1.831 + (−0.117) − (−5.676) + (−2)(1.204) = 4.98 ± 0.18 eV. It becomes 4.98 − (−0.55) = 5.54 eV when O-rich and 4.98 − (−2.60) = 7.58 eV when O-poor.

##### Charge −2, another start

VASP printed this energy after each step of the relaxation, in eV, and then these last iterations.

```
   1 F= -.15182900E+04 E0= -.15182900E+04  d E =-.250358E-33
   1 F= -.15180464E+04 E0= -.15180464E+04  d E =-.151805E+04
   2 F= -.15185932E+04 E0= -.15185932E+04  d E =-.151859E+04
   3 F= -.15186068E+04 E0= -.15186068E+04  d E =-.151861E+04
   4 F= -.15186174E+04 E0= -.15186174E+04  d E =-.151862E+04
   5 F= -.15186175E+04 E0= -.15186175E+04  d E =-.151862E+04
   6 F= -.15186204E+04 E0= -.15186204E+04  d E =-.151862E+04
   7 F= -.15186198E+04 E0= -.15186198E+04  d E =-.151862E+04
   8 F= -.15186209E+04 E0= -.15186209E+04  d E =-.151862E+04
   1 F= -.15186211E+04 E0= -.15186211E+04  d E =-.588398E-40

       N       E                     dE             d eps       ncg     rms          rms(c)
...
DAV:   2    -0.151863940147E+04    0.20023E-01   -0.25444E-01  1136   0.167E+00    0.782E-01
DAV:   3    -0.151862548912E+04    0.13912E-01   -0.22303E-02  1192   0.534E-01    0.523E-01
DAV:   4    -0.151862079653E+04    0.46926E-02   -0.45180E-02  1296   0.599E-01    0.199E-01
DAV:   5    -0.151862134652E+04   -0.54999E-03   -0.14368E-02  1024   0.229E-01    0.184E-01
DAV:   6    -0.151862114185E+04    0.20467E-03   -0.54896E-03  1120   0.149E-01    0.729E-02
DAV:   7    -0.151862107923E+04    0.62624E-04   -0.55741E-04   632   0.598E-02
   1 F= -.15186211E+04 E0= -.15186211E+04  d E =-.588398E-40

  free  energy   TOTEN  =     -1518.62107923 eV
  energy  without entropy=    -1518.62107923  energy(sigma->0) =    -1518.62107923
```

It started from PET-MAD's structure, slightly shaken. In 10 steps F fell by 0.33 eV, E0 ended at −1518.6211 eV, and the largest force ended at 0.036 eV/Å. Its electrons are even in number, and this run had no unpaired spins. The relaxation and the second sampling of k took 21 min of wall time on 16 CPU cores.

Its atoms are O 1 to 61, Mg 62 to 73, Zn 74 to 85, Cd 86 to 109 and Ba 110 to 121. These are the relaxed atoms nearest to the defect, and any others that moved far.

| Atom | From the defect (Å) | Offset x, y, z (Å) | Moved (Å) |
|---|---|---|---|
| O61 (the defect's) | 0.00 | 0.00 0.00 0.00 |  |
| O49 | 1.52 | −1.52 −0.01 0.03 | 0.76 |
| Mg71 | 2.06 | −0.77 1.92 0.04 | 0.02 |
| Cd102 | 2.49 | −0.77 −2.37 0.02 | 0.07 |
| Ba111 | 2.60 | 1.02 −0.20 −2.39 | 0.17 |
| Ba121 | 2.61 | 1.00 −0.21 2.41 | 0.15 |
| O59 | 2.79 | 2.79 −0.06 0.01 | 0.09 |
| O57 | 3.04 | 0.97 2.88 −0.02 | 0.05 |
| O50 | 3.09 | −0.77 2.01 2.21 | 0.01 |
| O40 | 3.11 | −0.77 2.01 −2.25 | 0.02 |
| O32 | 3.28 | −0.76 −2.31 −2.20 | 0.07 |
| Mg73 | 3.29 | 2.68 1.90 0.04 | 0.02 |
| O42 | 3.30 | −0.77 −2.31 2.23 | 0.06 |
| Ba117 | 3.48 | −2.54 −0.21 −2.37 | 0.16 |

These pairs are much closer than any of their kind in the perfect crystal: O–O at 1.52 Å.

VASP's levels round the last filled one were these, in eV.

```
 k-point     1 :       0.2720    0.2700   -0.4580
  band No.  band energies     occupation
    467       1.6723      2.00000
    468       1.7080      2.00000
    469       1.8207      2.00000
    470       1.8644      2.00000
    471       1.9462      2.00000
    472       3.5429      2.00000
    473       4.5694      0.00000
    474       5.0845      0.00000
    475       5.1691      0.00000
    476       5.6009      0.00000
    477       5.7144      0.00000
    478       5.7389      0.00000
```

The mean potential at the atoms differs from the perfect cell's so that −0.022 eV is added to each, and the perfect cell's highest filled level, 1.848 eV, is taken away. The shares are from VASP's projections on the atoms.

| Band | Level (eV) | Filling | Atoms spanned | Largest shares |
|---|---|---|---|---|
| 472 | 1.67 | 1.00 | 67.8 | none above 3% |
| 473 | 2.70 | 0.00 | 79.5 | none above 3% |

The defect, or an ion beside it, has given up one or more of the electrons that its nominal charge would keep. The orbital that holds the electron, or part of it, spans 67.8 atoms and lies near the conduction band's edge, so the electron has gone to the band. Another start for this charge left no carrier in a band, and that one counts as the defect's own state. Its cell's energy is 0.20 eV higher than this, so in this functional it is only metastable.

##### Its transition levels

Of these states, that at 0 is lowest for every Fermi level in the gap.

### All the formation energies

| Defect | Charge | O-rich (eV) | O-poor (eV) | Error bar (eV) |
|---|---|---|---|---|
| Ba vacancy | −2 | 3.81 | 5.89 | 0.12 |
| Ba interstitial | +2 | 3.24 | 1.16 | 0.41 |
| Ba-on-Mg antisite | 0 | 2.41 | 2.38 | 0.03 |
| Ba-on-Zn antisite | 0 | 2.72 | 2.65 | 0.06 |
| Ba-on-Cd antisite | 0 | 1.63 | 1.59 | 0.05 |
| Mg vacancy | 0 | 2.61 | 4.66 | 0.11 |
| Mg vacancy | −1 | 3.32 | 5.36 | 0.08 |
| Mg vacancy | −2 | 4.10 | 6.14 | 0.11 |
| Mg interstitial | +2 | 0.36 | −1.68 | 0.10 |
| Mg-on-Ba antisite | 0 | 2.22 | 2.26 | 0.10 |
| Mg-on-Zn antisite | 0 | 0.20 | 0.17 | 0.01 |
| Mg-on-Cd antisite | 0 | 0.37 | 0.37 | 0.01 |
| Zn vacancy | −1 | 2.93 | 4.93 | 0.09 |
| Zn vacancy | −2 | 3.69 | 5.69 | 0.11 |
| Zn interstitial | +2 | 0.08 | −1.93 | 0.10 |
| Zn-on-Ba antisite | 0 | 2.09 | 2.16 | 0.09 |
| Zn-on-Mg antisite | 0 | −0.20 | −0.17 | 0.01 |
| Zn-on-Cd antisite | 0 | 0.21 | 0.25 | 0.01 |
| Cd vacancy | 0 | 2.21 | 4.25 | 0.17 |
| Cd vacancy | −2 | 3.43 | 5.47 | 0.16 |
| Cd interstitial | +2 | 0.91 | −1.13 | 0.09 |
| Cd-on-Ba antisite | 0 | 1.13 | 1.16 | 0.07 |
| Cd-on-Mg antisite | 0 | 0.14 | 0.14 | 0.01 |
| Cd-on-Zn antisite | 0 | 0.42 | 0.39 | 0.01 |
| O vacancy | +2 | −0.33 | −2.38 | 0.12 |
| O vacancy | +1 | 1.19 | −0.85 | 0.08 |
| O vacancy | 0 | 2.68 | 0.63 | 0.13 |
| O interstitial | 0 | 0.86 | 2.90 | 0.09 |
| O interstitial | −2 | 5.54 | 7.58 | 0.18 |

These are for a Fermi level at the valence band's top, and each grows by its charge times the Fermi level.

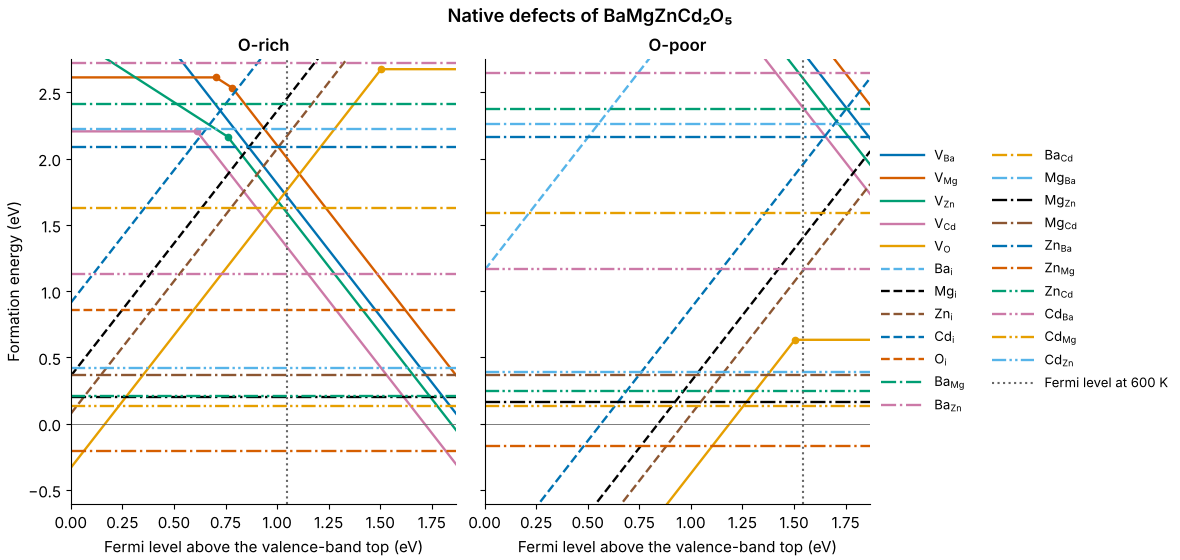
Each defect's formation energy against the Fermi level, in the lowest of the charge states that gave an energy, under O-rich and O-poor conditions. A line's slope is the charge, and a dot is a transition level. Vacancies (V) are solid, interstitials (i) dashed and antisites dash-dotted. The dotted line is the Fermi level at which the undoped crystal is neutral at 600 K. Lines above 2.8 eV or below −0.6 eV are cut off.

| Defect | Transition levels (eV above the valence band's top) |
|---|---|
| Ba vacancy | −2 throughout, of the charges tried |
| Ba interstitial | +2 throughout, of the charges tried |
| Ba-on-Mg antisite | 0 throughout, of the charges tried |
| Ba-on-Zn antisite | 0 throughout, of the charges tried |
| Ba-on-Cd antisite | 0 throughout, of the charges tried |
| Mg vacancy | (0/−1) at 0.70 ± 0.07; (−1/−2) at 0.78 ± 0.12 (doubtful: partly filled orbitals at 0) |
| Mg interstitial | +2 throughout, of the charges tried |
| Mg-on-Ba antisite | 0 throughout, of the charges tried |
| Mg-on-Zn antisite | 0 throughout, of the charges tried |
| Mg-on-Cd antisite | 0 throughout, of the charges tried |
| Zn vacancy | (−1/−2) at 0.76 ± 0.12 |
| Zn interstitial | +2 throughout, of the charges tried |
| Zn-on-Ba antisite | 0 throughout, of the charges tried |
| Zn-on-Mg antisite | 0 throughout, of the charges tried |
| Zn-on-Cd antisite | 0 throughout, of the charges tried |
| Cd vacancy | (0/−2) at 0.61 ± 0.10 (doubtful: partly filled orbitals at 0) |
| Cd interstitial | +2 throughout, of the charges tried |
| Cd-on-Ba antisite | 0 throughout, of the charges tried |
| Cd-on-Mg antisite | 0 throughout, of the charges tried |
| Cd-on-Zn antisite | 0 throughout, of the charges tried |
| O vacancy | (+2/0) at 1.50 ± 0.09 |
| O interstitial | 0 throughout, of the charges tried |

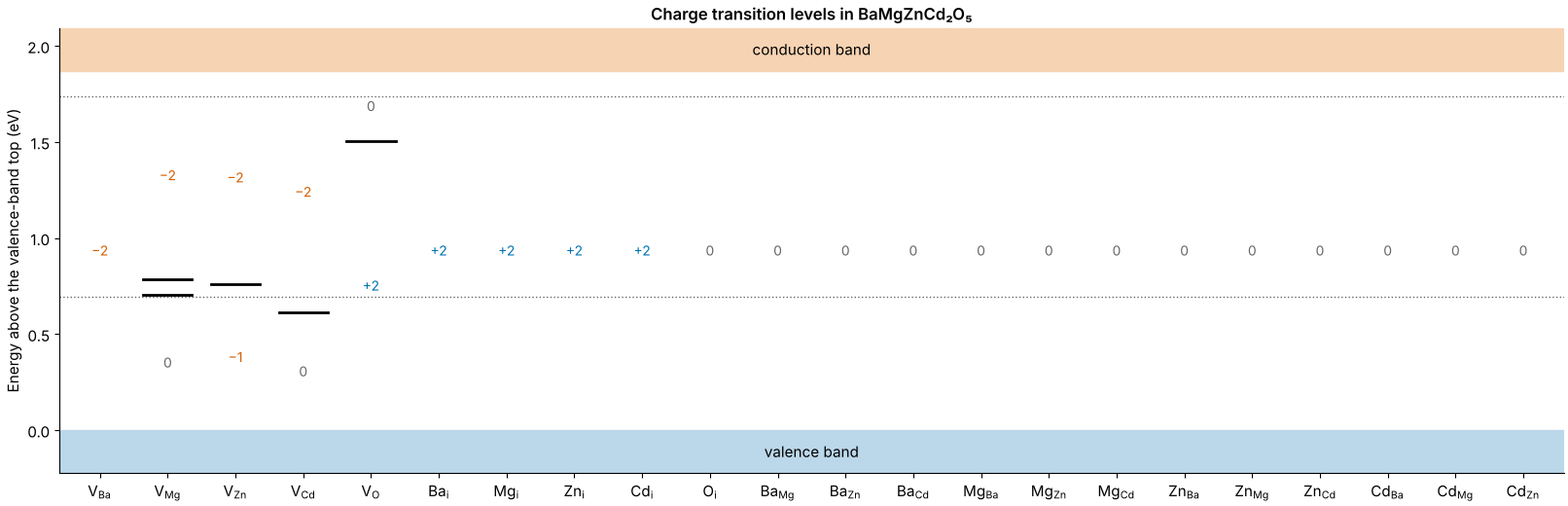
Each defect's transition levels in the gap, as black bars, with the charge that it takes for a Fermi level between them. Only some charges were tried, so a level can be missing, most of all for a dear defect. A defect without a bar keeps one of those charges across the gap, and a range too narrow for a label has none. The band edges are HSE06's, and the dotted lines are those of r²SCAN+rVV10.

### Disorder that keeps the composition

A set of defects that changes neither the composition nor the charge has an energy that depends on no chemical potential or band edge. Its members are far apart, and take the cheapest of their calculated charges that cancel, one for each kind. Where a charge gave no energy, that can force unlikely ones, and the sum is only an upper bound. In its error bar their changes with k add with their signs.

| Set | Defects | Their E_f against the pure elements (eV) | Sum (eV) | For each defect (eV) |
|---|---|---|---|---|
| Mg–Zn exchange | Mg-on-Zn antisite at 0, Zn-on-Mg antisite at 0 | (−2.60) + (2.60) | 0.00 ± 0.01 | 0.00 |
| Mg–Cd exchange | Mg-on-Cd antisite at 0, Cd-on-Mg antisite at 0 | (−3.18) + (3.68) | 0.50 ± 0.01 | 0.25 |
| Zn–Cd exchange | Zn-on-Cd antisite at 0, Cd-on-Zn antisite at 0 | (−0.53) + (1.16) | 0.63 ± 0.01 | 0.32 |
| Ba–Cd exchange | Ba-on-Cd antisite at 0, Cd-on-Ba antisite at 0 | (−1.54) + (4.30) | 2.76 ± 0.12 | 1.38 |
| Schottky set | Ba vacancy at −2, 2 × Cd vacancy at −2, Mg vacancy at −2, 5 × O vacancy at +2, Zn vacancy at −2 | (8.96) + 2 × (5.41) + (9.62) + 5 × (0.22) + (6.40), with 10 atoms returned to the crystal at −2.012 each | 16.80 ± 0.74 | 1.68 |
| O Frenkel pair | O vacancy at 0, O interstitial at 0 | (3.23) + (0.30) | 3.53 ± 0.22 | 1.77 |
| Zn Frenkel pair | Zn vacancy at −2, Zn interstitial at +2 | (6.40) + (−2.64) | 3.76 ± 0.15 | 1.88 |
| Cd Frenkel pair | Cd vacancy at −2, Cd interstitial at +2 | (5.41) + (−1.07) | 4.34 ± 0.19 | 2.17 |
| Mg Frenkel pair | Mg vacancy at −2, Mg interstitial at +2 | (9.62) + (−5.16) | 4.46 ± 0.15 | 2.23 |
| Ba–Mg exchange | Ba-on-Mg antisite at 0, Mg-on-Ba antisite at 0 | (2.78) + (1.85) | 4.64 ± 0.13 | 2.32 |
| Ba–Zn exchange | Ba-on-Zn antisite at 0, Zn-on-Ba antisite at 0 | (0.29) + (4.52) | 4.81 ± 0.15 | 2.41 |
| Ba Frenkel pair | Ba vacancy at −2, Ba interstitial at +2 | (8.96) + (−1.91) | 7.05 ± 0.43 | 3.52 |

### A larger supercell

The error bars leave out the supercell's size, so the leading defects were relaxed again in 220 atoms, a cell with edges of 13.74, 13.90 and 17.42 Å. Only the directions in which it grew are tested. Each started from the smaller cell's displacements, with the k-point (0.188, 0.228, 0.250).

The perfect supercell's runs took 47 min of wall time on 16 CPU cores. VASP's last iterations for it, and its energy in eV, were these.

```
       N       E                     dE             d eps       ncg     rms          rms(c)
...
DAV:   2    -0.278786273745E+04    0.11306E-01   -0.15004E-01  2048   0.885E-01    0.539E-01
DAV:   3    -0.278785296896E+04    0.97685E-02   -0.14935E-02  2136   0.324E-01    0.362E-01
DAV:   4    -0.278784874017E+04    0.42288E-02   -0.28121E-02  2168   0.379E-01    0.150E-01
DAV:   5    -0.278784932826E+04   -0.58809E-03   -0.11256E-02  1800   0.150E-01    0.143E-01
DAV:   6    -0.278784886373E+04    0.46453E-03   -0.35013E-03  1672   0.142E-01    0.584E-02
DAV:   7    -0.278784888598E+04   -0.22244E-04   -0.10957E-03  1032   0.565E-02
   1 F= -.27878489E+04 E0= -.27878489E+04  d E =-.821511E-23

  free  energy   TOTEN  =     -2787.84888598 eV
  energy  without entropy=    -2787.84888598  energy(sigma->0) =    -2787.84888598
```

It printed this electrostatic potential at each atom, as an electron's energy in eV. Its atoms are O 1 to 110, Mg 111 to 132, Zn 133 to 154, Cd 155 to 198 and Ba 199 to 220.

```
       1 -75.7734       2 -75.2894       3 -75.2859       4 -75.7727       5 -75.0813
       6 -74.4734       7 -75.3024       8 -75.2900       9 -74.4739      10 -75.0831
      11 -75.7716      12 -75.2866      13 -75.2861      14 -75.7719      15 -75.0879
      16 -74.4713      17 -75.3067      18 -75.3105      19 -74.4731      20 -75.0853
      21 -75.7741      22 -75.2889      23 -75.2865      24 -75.7743      25 -75.0865
      26 -74.4722      27 -75.3088      28 -75.2962      29 -74.4772      30 -75.0880
      31 -75.7748      32 -75.2848      33 -75.2911      34 -75.7733      35 -75.0884
      36 -74.4752      37 -75.2976      38 -75.3033      39 -74.4749      40 -75.0799
      41 -75.7725      42 -75.2859      43 -75.2877      44 -75.7727      45 -75.0893
      46 -74.4759      47 -75.3096      48 -75.3141      49 -74.4726      50 -75.0850
      51 -75.7711      52 -75.2861      53 -75.2870      54 -75.7718      55 -75.0855
      56 -74.4735      57 -75.3160      58 -75.3120      59 -74.4724      60 -75.0864
      61 -75.7721      62 -75.2884      63 -75.2846      64 -75.7725      65 -75.0888
      66 -74.4744      67 -75.3112      68 -75.3202      69 -74.4776      70 -75.0894
      71 -75.7728      72 -75.2840      73 -75.2882      74 -75.7724      75 -75.0836
      76 -74.4745      77 -75.3188      78 -75.3055      79 -74.4758      80 -75.0850
      81 -75.7734      82 -75.2892      83 -75.2878      84 -75.7747      85 -75.0841
      86 -74.4758      87 -75.2946      88 -75.3076      89 -74.4732      90 -75.0870
      91 -75.7733      92 -75.2868      93 -75.2900      94 -75.7729      95 -75.0851
      96 -74.4765      97 -75.3026      98 -75.3071      99 -74.4716     100 -75.0909
     101 -75.7721     102 -75.2884     103 -75.2839     104 -75.7719     105 -75.0831
     106 -74.4746     107 -75.3143     108 -75.3130     109 -74.4752     110 -75.0862
     111 -39.7615     112 -39.7605     113 -39.7602     114 -39.7652     115 -39.7604
     116 -39.7678     117 -39.7614     118 -39.7647     119 -39.7674     120 -39.7622
     121 -39.7655     122 -39.7645     123 -39.7645     124 -39.7687     125 -39.7619
     126 -39.7703     127 -39.7680     128 -39.7602     129 -39.7650     130 -39.7592
     131 -39.7706     132 -39.7637     133 -40.3313     134 -40.3266     135 -40.3374
     136 -40.3377     137 -40.3367     138 -40.3308     139 -40.3306     140 -40.3343
     141 -40.3384     142 -40.3416     143 -40.3419     144 -40.3402     145 -40.3429
     146 -40.3453     147 -40.3425     148 -40.3392     149 -40.3285     150 -40.3331
     151 -40.3322     152 -40.3360     153 -40.3409     154 -40.3396     155 -43.3925
     156 -43.1167     157 -43.1159     158 -43.3919     159 -43.3904     160 -43.1165
     161 -43.1151     162 -43.3900     163 -43.3938     164 -43.1179     165 -43.1154
     166 -43.3928     167 -43.3929     168 -43.1171     169 -43.1167     170 -43.3928
     171 -43.3920     172 -43.1148     173 -43.1158     174 -43.3930     175 -43.3905
     176 -43.1145     177 -43.1155     178 -43.3912     179 -43.3933     180 -43.1158
     181 -43.1148     182 -43.3921     183 -43.3922     184 -43.1150     185 -43.1158
     186 -43.3924     187 -43.3931     188 -43.1162     189 -43.1170     190 -43.3942
     191 -43.3915     192 -43.1152     193 -43.1178     194 -43.3922     195 -43.3921
     196 -43.1156     197 -43.1155     198 -43.3916     199 -40.7484     200 -40.7454
     201 -40.7470     202 -40.7476     203 -40.7468     204 -40.7466     205 -40.7456
     206 -40.7476     207 -40.7502     208 -40.7505     209 -40.7497     210 -40.7498
     211 -40.7508     212 -40.7505     213 -40.7498     214 -40.7503     215 -40.7457
     216 -40.7458     217 -40.7474     218 -40.7472     219 -40.7485     220 -40.7488
```

#### The Zn-on-Mg antisite at 0

VASP's energies, step by step, were these.

```
   1 F= -.27897668E+04 E0= -.27897668E+04  d E =-.297283E-21
   1 F= -.27897794E+04 E0= -.27897794E+04  d E =-.278978E+04
   2 F= -.27897836E+04 E0= -.27897836E+04  d E =-.278978E+04
   3 F= -.27897855E+04 E0= -.27897855E+04  d E =-.278979E+04
   1 F= -.27897864E+04 E0= -.27897864E+04  d E =-.283946E-17

  free  energy   TOTEN  =     -2789.78641891 eV
  energy  without entropy=    -2789.78641891  energy(sigma->0) =    -2789.78641891
```

The difference from the perfect cell is −2789.7864 − (−2787.8489) = −1.938 eV. So the formation energy changes by (−1.938) − (−1.935) = 0.00 eV. The relaxation took 28 min of wall time on 16 CPU cores.

#### The Cd-on-Mg antisite at 0

VASP's energies, step by step, were these.

```
   1 F= -.27997752E+04 E0= -.27997752E+04  d E =-.104605E-12
   1 F= -.27998446E+04 E0= -.27998446E+04  d E =-.279984E+04
   2 F= -.27998578E+04 E0= -.27998578E+04  d E =-.279986E+04
   3 F= -.27998615E+04 E0= -.27998615E+04  d E =-.279986E+04
   4 F= -.27998636E+04 E0= -.27998636E+04  d E =-.279986E+04
   5 F= -.27998643E+04 E0= -.27998643E+04  d E =-.279986E+04
   1 F= -.27998650E+04 E0= -.27998650E+04  d E =-.602453E-20
   1 F= -.27998591E+04 E0= -.27998591E+04  d E =-.788704E-22
   1 F= -.27998662E+04 E0= -.27998662E+04  d E =-.421188E-19

  free  energy   TOTEN  =     -2799.86623191 eV
  energy  without entropy=    -2799.86623191  energy(sigma->0) =    -2799.86623191
```

The difference from the perfect cell is −2799.8662 − (−2787.8489) = −12.017 eV. So the formation energy changes by (−12.017) − (−12.013) = 0.00 eV. The relaxation took 51 min of wall time on 16 CPU cores.

The tables and diagrams keep the smaller cell's energies, so that all the defects are treated alike.

### Equilibrium

A charge state's concentration is its sites per cm³ times exp(−E_f/kT), held below the number of sites, which a defect's charges share, and the Fermi level is where all charges cancel. Different defects don't compete for a site. Only the chosen site and its equivalents are counted. The entropy of vibrations and of spins is left out, as are clusters of defects. Free carriers follow Boltzmann's statistics in one parabolic valley, whose mass comes from the curvatures along x, y and z at the band's very edge. Those are taken from the calculation that relaxed the crystal. In a band this undercounts the states, and so the carriers, if there are several valleys, other bands near the edge, or a heavy direction between the axes. For holes the inverse masses along x, y and z are 0.420, 0.000 and 1.879, of which any under 0.02 in size counts as that, so the mass is (2² × 2.38 × 50.00 × 0.53)^(1/3) = 6.33, where the first factor is the edge's degeneracy. For electrons the inverse masses along x, y and z are 3.559, 2.068 and 3.118, so the mass is (1² × 0.28 × 0.48 × 0.32)^(1/3) = 0.35, where the first factor is the edge's degeneracy. A band then offers 2(2πmkT/h²)^(3/2) states, which at 600 K is 1.1×10²¹ cm⁻³ for holes and 1.5×10¹⁹ cm⁻³ for electrons. The temperatures are chosen to show the trend, and aren't a recipe for growth. The crystal may not survive the higher ones.

#### O-rich

|  | 450 K | 600 K | 750 K | 900 K | E_f at 600 K (eV) |
|---|---|---|---|---|---|
| Fermi level (eV) | 1.02 | 1.05 | 1.07 | 1.07 |  |
| Zn-on-Mg antisite at 0 (cm⁻³) | 7.4×10²¹ | 7.3×10²¹ | 7.1×10²¹ | 6.9×10²¹ | −0.20 |
| Cd-on-Mg antisite at 0 (cm⁻³) | 2.2×10²⁰ | 5.0×10²⁰ | 8.1×10²⁰ | 1.1×10²¹ | 0.14 |
| Mg-on-Zn antisite at 0 (cm⁻³) | 3.9×10¹⁹ | 1.4×10²⁰ | 3.0×10²⁰ | 5.0×10²⁰ | 0.20 |
| Zn-on-Cd antisite at 0 (cm⁻³) | 3.3×10¹⁹ | 1.3×10²⁰ | 2.8×10²⁰ | 4.6×10²⁰ | 0.21 |
| Mg-on-Cd antisite at 0 (cm⁻³) | 6.0×10¹⁷ | 6.3×10¹⁸ | 2.6×10¹⁹ | 6.6×10¹⁹ | 0.37 |
| Cd-on-Zn antisite at 0 (cm⁻³) | 1.3×10¹⁷ | 2.0×10¹⁸ | 1.0×10¹⁹ | 3.1×10¹⁹ | 0.42 |
| O interstitial at 0 (cm⁻³) | 1.9×10¹² | 4.8×10¹⁴ | 1.3×10¹⁶ | 1.2×10¹⁷ | 0.86 |
| Cd-on-Ba antisite at 0 (cm⁻³) | 1.7×10⁹ | 2.5×10¹² | 1.9×10¹⁴ | 3.6×10¹⁵ | 1.13 |
| Cd vacancy at −2 (cm⁻³) | 1.9×10⁶ | 4.3×10¹⁰ | 1.4×10¹³ | 5.0×10¹⁴ | 1.34 |
| Zn vacancy at −2 (cm⁻³) | 2.5×10³ | 2.9×10⁸ | 2.6×10¹¹ | 1.8×10¹³ | 1.60 |
| Ba-on-Cd antisite at 0 (cm⁻³) | 4.3×10³ | 1.6×10⁸ | 8.5×10¹⁰ | 5.6×10¹² | 1.63 |
| Ba vacancy at −2 (cm⁻³) | 1.0×10² | 2.6×10⁷ | 3.7×10¹⁰ | 3.6×10¹² | 1.72 |
| O vacancy at +2 (cm⁻³) | 6.0×10² | 1.3×10⁷ | 6.2×10⁹ | 5.0×10¹¹ | 1.76 |
| Zn vacancy at −1 (cm⁻³) | 3.2×10⁰ | 1.2×10⁶ | 2.3×10⁹ | 3.1×10¹¹ | 1.88 |
| Free holes (cm⁻³) | 2.9×10⁹ | 1.9×10¹² | 1.1×10¹⁴ | 2.0×10¹⁵ |  |
| Free electrons (cm⁻³) | 2.8×10⁹ | 1.8×10¹² | 8.1×10¹³ | 9.6×10¹⁴ |  |
| Fermi level after cooling to 300 K (eV) | 0.83 | 0.60 | 0.54 | 0.43 |  |
| Free holes after cooling (cm⁻³) | 3.8×10⁶ | 2.9×10¹⁰ | 4.0×10¹¹ | 2.4×10¹³ |  |
| Free electrons after cooling (cm⁻³) | 2.1×10¹ | under 1 | under 1 | under 1 |  |

The neutrality was solved again 300 times, with each formation energy drawn independently from its error bar. The middle 68% of those put the Fermi level at 600 K at 1.03 to 1.05 eV and the Zn-on-Mg antisite at 0 at 7.2×10²¹ to 7.3×10²¹ cm⁻³, and after cooling gave 1.9×10⁹ to 6.2×10¹¹ free holes and under 1 free electrons per cm³.

When O-rich, the Zn-on-Mg antisite at 0 fills 98% of the sites equivalent to its own at 600 K, which is beyond the dilute limit, so the figures only show that such disorder is easy.

#### O-poor

|  | 450 K | 600 K | 750 K | 900 K | E_f at 600 K (eV) |
|---|---|---|---|---|---|
| Fermi level (eV) | 1.51 | 1.54 | 1.57 | 1.60 |  |
| Zn-on-Mg antisite at 0 (cm⁻³) | 7.3×10²¹ | 7.1×10²¹ | 6.9×10²¹ | 6.6×10²¹ | −0.17 |
| Cd-on-Mg antisite at 0 (cm⁻³) | 2.2×10²⁰ | 5.0×10²⁰ | 8.0×10²⁰ | 1.1×10²¹ | 0.14 |
| Mg-on-Zn antisite at 0 (cm⁻³) | 9.7×10¹⁹ | 2.8×10²⁰ | 5.2×10²⁰ | 7.7×10²⁰ | 0.17 |
| Zn-on-Cd antisite at 0 (cm⁻³) | 1.3×10¹⁹ | 6.3×10¹⁹ | 1.6×10²⁰ | 3.0×10²⁰ | 0.25 |
| Mg-on-Cd antisite at 0 (cm⁻³) | 6.0×10¹⁷ | 6.3×10¹⁸ | 2.6×10¹⁹ | 6.6×10¹⁹ | 0.37 |
| Cd-on-Zn antisite at 0 (cm⁻³) | 3.3×10¹⁷ | 4.1×10¹⁸ | 1.8×10¹⁹ | 4.9×10¹⁹ | 0.39 |
| O vacancy at 0 (cm⁻³) | 6.0×10¹⁴ | 3.6×10¹⁶ | 4.1×10¹⁷ | 2.1×10¹⁸ | 0.63 |
| O vacancy at +1 (cm⁻³) | 2.8×10¹⁴ | 1.1×10¹⁶ | 1.1×10¹⁷ | 4.7×10¹⁷ | 0.69 |
| O vacancy at +2 (cm⁻³) | 3.6×10¹⁴ | 7.8×10¹⁵ | 5.1×10¹⁶ | 1.8×10¹⁷ | 0.71 |
| Zn interstitial at +2 (cm⁻³) | 3.8×10⁹ | 1.5×10¹² | 5.2×10¹³ | 5.9×10¹⁴ | 1.16 |
| Cd-on-Ba antisite at 0 (cm⁻³) | 6.7×10⁸ | 1.2×10¹² | 1.1×10¹⁴ | 2.2×10¹⁵ | 1.16 |
| Mg interstitial at +2 (cm⁻³) | 6.3×10⁶ | 1.2×10¹⁰ | 1.1×10¹² | 2.4×10¹³ | 1.40 |
| Ba-on-Cd antisite at 0 (cm⁻³) | 1.1×10⁴ | 3.1×10⁸ | 1.5×10¹¹ | 9.0×10¹² | 1.59 |
| Cd interstitial at +2 (cm⁻³) | 4.1×10⁰ | 2.7×10⁵ | 2.2×10⁸ | 1.9×10¹⁰ | 1.96 |
| Free holes (cm⁻³) | 8.1×10³ | 1.2×10⁸ | 4.3×10¹⁰ | 2.3×10¹² |  |
| Free electrons (cm⁻³) | 1.0×10¹⁵ | 2.7×10¹⁶ | 2.1×10¹⁷ | 8.4×10¹⁷ |  |
| Fermi level after cooling to 300 K (eV) | 1.57 | 1.62 | 1.65 | 1.68 |  |
| Free holes after cooling (cm⁻³) | under 1 | under 1 | under 1 | under 1 |  |
| Free electrons after cooling (cm⁻³) | 5.2×10¹³ | 3.2×10¹⁴ | 1.1×10¹⁵ | 2.9×10¹⁵ |  |

The neutrality was solved again 300 times, with each formation energy drawn independently from its error bar. The middle 68% of those put the Fermi level at 600 K at 1.52 to 1.58 eV and the Zn-on-Mg antisite at 0 at 7.1×10²¹ to 7.2×10²¹ cm⁻³, and after cooling gave under 1 free holes and 8.8×10¹³ to 4.8×10¹⁵ free electrons per cm³.

When O-poor, the Zn-on-Mg antisite at 0 fills 96% of the sites equivalent to its own at 600 K, which is beyond the dilute limit, so the figures only show that such disorder is easy.

In cooling, each kind of defect keeps the number that it had when hot, and only its charge changes.

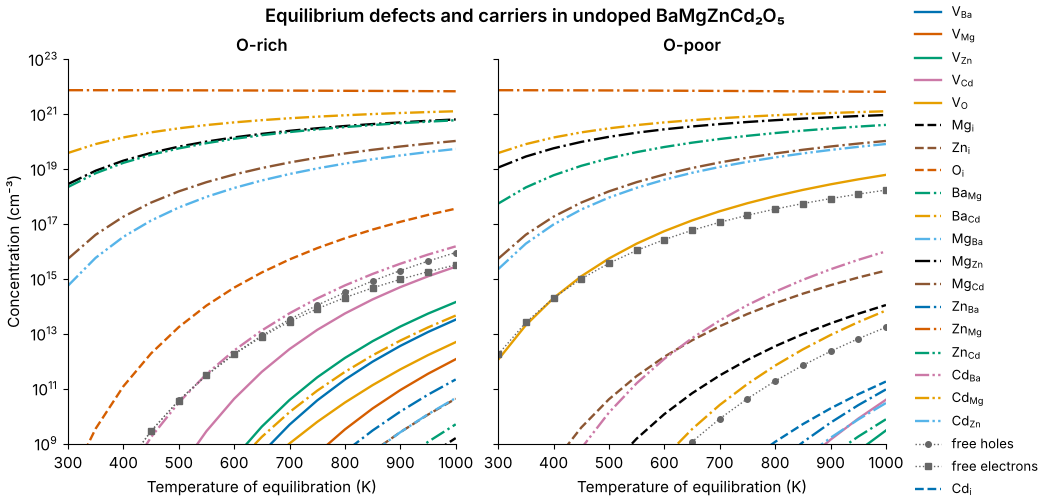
The concentrations of defects, summed over their charge states, and of carriers, if the crystal reaches equilibrium at each temperature. The formation energies and chemical potentials are those at 0 K. Two defects that compensate each other have nearly the same curve, so one can hide the other. What stays below the axis is left out.

#### With the masses of the whole bands

The calculation of the carriers' transport fitted the whole of its own r²SCAN bands, and gave density-of-states masses at 300 K of 3.60 for holes and 0.37 for electrons. Such masses change with the temperature, but held at those values they make 2(2πmkT/h²)^(3/2) at 600 K 4.8×10²⁰ and 1.6×10¹⁹ cm⁻³. Solving the neutrality again with them shows how much the masses matter.

| Condition | Fermi level at 600 K (eV) | Free holes (cm⁻³) | Free electrons (cm⁻³) | Holes after cooling (cm⁻³) | Electrons after cooling (cm⁻³) |
|---|---|---|---|---|---|
| O-rich | 1.02 | 1.3×10¹² | 1.2×10¹² | 1.2×10¹⁰ | under 1 |
| O-poor | 1.54 | 5.4×10⁷ | 2.8×10¹⁶ | under 1 | 3.3×10¹⁴ |

Everything else here keeps the masses at the edges.

#### Every corner

The two conditions needn't be the extremes for the carriers, so here is the equilibrium at 600 K at each corner of the chemical potentials, in the order of their table.

| Δμ (eV) | Fermi level (eV) | Commonest defect (cm⁻³) | Holes after cooling (cm⁻³) | Electrons after cooling (cm⁻³) |
|---|---|---|---|---|
| −5.15 −5.52 −2.72 −1.98 −0.55 | 1.05 | Zn-on-Mg antisite at 0, 7.3×10²¹ | 2.9×10¹⁰ | under 1 |
| −5.00 −5.45 −2.72 −1.91 −0.63 | 1.05 | Zn-on-Mg antisite at 0, 6.9×10²¹ | 1.5×10¹⁰ | under 1 |
| −3.04 −3.48 −0.75 0.06 −2.60 | 1.54 | Zn-on-Mg antisite at 0, 6.9×10²¹ | under 1 | 3.1×10¹⁴ |
| −3.11 −3.48 −0.67 0.06 −2.60 | 1.54 | Zn-on-Mg antisite at 0, 7.3×10²¹ | under 1 | 3.2×10¹⁴ |

### Limits on doping

Doping moves the Fermi level towards a band, which makes the defects of opposite sign cheaper, and it stops where one of them costs nothing. Each limit is taken at the point of the chemical potentials' region that favours it most, which a linear programme finds, and which can lie between corners. For p-type doping that is Δμ = −5.15 eV for Ba, −5.52 eV for Mg, −2.72 eV for Zn, −1.98 eV for Cd and −0.55 eV for O. For n-type doping that is Δμ = −3.04 eV for Ba, −3.48 eV for Mg, −0.75 eV for Zn, 0.06 eV for Cd and −2.60 eV for O. Even under the best conditions for p-type doping, the O vacancy at +2 costs nothing once the Fermi level falls to 0.17 eV, which is 0.17 eV short of the valence band. No native acceptor forbids n-type doping under the best conditions: the first, the Cd vacancy at −2, would cost nothing only with the Fermi level 0.87 eV inside the band. This says nothing of whether a suitable dopant exists.

### Limits

The supercell has 120 atoms. In 220 atoms the energy changed by 0.00 eV for the Zn-on-Mg antisite at 0 and 0.00 eV for the Cd-on-Mg antisite at 0. Each kind was calculated on one site, from one start for each charge. Clusters and impurities are left out, so the commonest defect is only that among defects of single atoms. The error bars cover the k-points, the charge correction and the unfinished relaxation, and leave out the cell's size, the functional and any lower minimum that no start found. The two functionals put the valence and conduction edges 0.69 and 0.13 eV apart. A level's distance from an edge depends on the functional by at least that much, and by more for any that gives a wider gap than HSE06. A level outside the semilocal gap is in the gap only by that shift, and may really be shallow. Charges beyond those listed weren't tried. Semilocal DFT tends to bind holes too weakly. Self-trapping wasn't tried. Only one of the polymorph's orderings was used, and it stands for orderings with 78% of the weight at 300 K.

## Optical transitions of the defects in polymorph F1 of BaMgZnCd₂O₅

Light moves an electron faster than the atoms can follow. So a defect absorbs at its level's distance from a band plus the energy by which its new charge then relaxes, and emits at that distance less the relaxation of its old one. Each of those relaxation energies needs one charge calculated with the atoms where the other charge had left them.

The supercell of 120 atoms, the settings of VASP's r²SCAN+rVV10, the formation energy and the crystal's chemical potentials are those of the native point defects. There the perfect cell's energy was −1520.2515 eV, and HSE06's band edges gave E_v = 1.204 eV and a gap of 1.87 eV.

In such a cell the atoms screen the old charge q′, and only the electrons screen the new one, q. A unit charge's images cost 0.3332 eV with the electronic permittivity (as DFT gave it for the dielectric response, with principal values of 4.37, 4.45 and 4.65) and -0.0122 eV with the static one, so the relaxed atoms hold a charge p = −q′(1 − -0.0122/0.3332). After Gake, Kumagai, Freysoldt and Oba, the correction is then the old charge's own, less 0.3332(q′ + p)², plus 0.3332(q + p)², less (q + p)C + (q − q′)C′. C is the constant by which the sudden change of potential at the far atoms differs from a point charge's, and C′ is the old charge's such constant, from its table. That point charge is put on the atom with the largest share of the orbital, if that is over a quarter, and otherwise on the defect. A transition's error bar has those two constants' scatter and the two states' change with k. Levels in the gap were taken with common defects first. The list needn't be complete, and some of its defects may be rare.

### The O vacancy (+2/+1)

Among the native defects, the two relaxed states gave these values.

| State | E_defect − E_perfect (eV) | Far atoms' constant (V) | E_corr (eV) | E_f against the pure elements, at E_F = 0 (eV) |
|---|---|---|---|---|
| O vacancy at +2 | 3.632 | 0.046 | −0.141 | 0.22 |
| O vacancy at +1 | 6.262 | 0.031 | −0.043 | 1.75 |

At charge +2, with the atoms of charge +1, VASP ended with these iterations and levels, in eV.

```
       N       E                     dE             d eps       ncg     rms          rms(c)
...
DAV:   3    -0.151637920814E+04    0.66724E-02   -0.90029E-01  1192   0.240E+00    0.220E+00
DAV:   4    -0.151637746559E+04    0.17425E-02   -0.33168E-01  1216   0.133E+00    0.971E-01
DAV:   5    -0.151637218851E+04    0.52771E-02   -0.72021E-02  1040   0.643E-01    0.525E-01
DAV:   6    -0.151637289594E+04   -0.70743E-03   -0.28214E-02  1224   0.437E-01    0.228E-01
DAV:   7    -0.151637279306E+04    0.10288E-03   -0.62650E-03  1064   0.227E-01    0.186E-01
DAV:   8    -0.151637269384E+04    0.99218E-04   -0.12299E-03   904   0.124E-01
   1 F= -.15163727E+04 E0= -.15163727E+04  d E =-.225912E-11

  free  energy   TOTEN  =     -1516.37269384 eV
  energy  without entropy=    -1516.37269384  energy(sigma->0) =    -1516.37269384

 k-point     1 :       0.2720    0.2700   -0.4580
  band No.  band energies     occupation
    459       1.7139      2.00000
    460       1.7446      2.00000
    461       1.7650      2.00000
    462       1.8798      2.00000
    463       1.8843      2.00000
    464       2.0960      2.00000
    465       2.3162      0.00000
    466       3.6201      0.00000
    467       4.1838      0.00000
    468       4.5538      0.00000
    469       4.7576      0.00000
    470       4.9373      0.00000
```

This single point took 4 min of wall time on 16 CPU cores. Its potentials at the atoms were these, and are compared with those of the old charge's relaxed cell. Its atoms are O 1 to 59, Mg 60 to 71, Zn 72 to 83, Cd 84 to 107 and Ba 108 to 119.

```
       1 -76.0698       2 -76.0602       3 -75.4639       4 -76.2802       5 -74.7907
       6 -74.3985       7 -75.0356       8 -74.9846       9 -74.5791      10 -74.8774
      11 -76.0747      12 -75.5006      13 -75.4732      14 -75.9504      15 -74.7835
      16 -74.3306      17 -75.0224      18 -74.9816      19 -74.5778      20 -74.8970
      21 -76.1792      22 -75.5024      23 -75.4469      24 -75.9510      25 -74.7845
      26 -74.3223      27 -75.0273      28 -74.9821      29 -74.4535      30 -74.8987
      31 -76.0699      32 -76.0380      33 -75.4632      34 -76.2751      35 -74.7903
      36 -74.3234      37 -75.0390      38 -74.9848      39 -74.7015      40 -74.9010
      41 -76.1795      42 -76.0613      43 -75.4466      44 -76.2823      45 -74.7907
      46 -74.3309      47 -75.0278      48 -74.9816      49 -74.6107      50 -74.8787
      51 -76.0396      52 -75.7532      53 -76.2753      54 -74.7925      55 -74.3984
      56 -75.0357      57 -74.9876      58 -74.6111      59 -74.8994      60 -39.4644
      61 -39.5573      62 -39.4376      63 -39.5555      64 -39.4375      65 -39.5168
      66 -39.4370      67 -39.6199      68 -39.4365      69 -39.5570      70 -39.4633
      71 -39.5605      72 -39.9978      73 -40.0540      74 -39.9918      75 -40.0441
      76 -39.9904      77 -40.0520      78 -40.0000      79 -40.0533      80 -39.9888
      81 -40.0457      82 -39.9976      83 -40.0539      84 -43.6499      85 -44.1593
      86 -43.3355      87 -43.5499      88 -43.6473      89 -43.3907      90 -43.3364
      91 -43.5093      92 -43.5766      93 -43.4011      94 -43.2965      95 -43.5032
      96 -43.7795      97 -43.4013      98 -43.3680      99 -43.5030     100 -44.3169
     101 -43.3912     102 -43.8499     103 -43.5095     104 -44.3177     105 -44.1609
     106 -43.8464     107 -43.5487     108 -40.5881     109 -40.8022     110 -40.5878
     111 -40.7823     112 -40.5457     113 -40.7990     114 -40.5775     115 -40.7940
     116 -40.6229     117 -40.7846     118 -40.6239     119 -40.7998
```

Here p = −1.037, and C = 0.065 V with a scatter of 0.028 V, so the correction is −0.043 − 0.3332 × (−0.037)² + 0.3332 × (0.963)² − (0.963)(0.065) − (+1)(0.031) = +0.172 eV. Charge +2 then relaxes by (−1516.3727 + (0.172)) − (−1516.6199 + (−0.141)) = 0.56 eV.

At charge +1, with the atoms of charge +2, VASP ended with these iterations and levels, in eV.

```
       N       E                     dE             d eps       ncg     rms          rms(c)
...
DAV:  16    -0.151377845516E+04    0.20585E-02   -0.63581E-02  2448   0.477E-01    0.283E-01
DAV:  17    -0.151377691017E+04    0.15450E-02   -0.84908E-03  2312   0.226E-01    0.193E-01
DAV:  18    -0.151377494031E+04    0.19699E-02   -0.33088E-03  2048   0.378E-01    0.164E-01
DAV:  19    -0.151377425247E+04    0.68784E-03   -0.70045E-03  2352   0.265E-01    0.109E-01
DAV:  20    -0.151377447721E+04   -0.22474E-03   -0.46901E-03  1728   0.127E-01    0.175E-01
DAV:  21    -0.151377432714E+04    0.15007E-03   -0.36788E-04  1088   0.453E-02
   1 F= -.15137743E+04 E0= -.15137743E+04  d E =-.290251E-32  mag=     1.0000

  free  energy   TOTEN  =     -1513.77432714 eV
  energy  without entropy=    -1513.77432714  energy(sigma->0) =    -1513.77432714

 spin component 1
 k-point     1 :       0.2720    0.2700   -0.4580
  band No.  band energies     occupation
    460       1.5556      1.00000
    461       1.6350      1.00000
    462       1.7093      1.00000
    463       1.7283      1.00000
    464       1.7860      1.00000
    465       2.9229      1.00000
    466       4.0595      0.00000
    467       4.4478      0.00000
    468       4.9634      0.00000
    469       5.1221      0.00000
    470       5.3101      0.00000
    471       5.4561      0.00000
 spin component 2
 k-point     1 :       0.2720    0.2700   -0.4580
  band No.  band energies     occupation
    459       1.5365      1.00000
    460       1.5714      1.00000
    461       1.6570      1.00000
    462       1.7149      1.00000
    463       1.7531      1.00000
    464       1.8063      1.00000
    465       3.1284      0.00000
    466       4.2372      0.00000
    467       4.4911      0.00000
    468       5.0006      0.00000
    469       5.1881      0.00000
    470       5.3648      0.00000
```

This single point took 7 min of wall time on 16 CPU cores. Its potentials at the atoms were these, and are compared with those of the old charge's relaxed cell. Its atoms are O 1 to 59, Mg 60 to 71, Zn 72 to 83, Cd 84 to 107 and Ba 108 to 119.

```
       1 -75.6962       2 -75.4245       3 -75.2796       4 -75.8189       5 -75.1644
       6 -74.5102       7 -75.3878       8 -75.3846       9 -74.5337      10 -75.1458
      11 -75.7648      12 -75.2294      13 -75.3172      14 -75.7349      15 -75.1596
      16 -74.4752      17 -75.3946      18 -75.3951      19 -74.5332      20 -75.1894
      21 -75.7595      22 -75.2304      23 -75.3461      24 -75.7355      25 -75.1595
      26 -74.4707      27 -75.3857      28 -75.3940      29 -74.4435      30 -75.2005
      31 -75.6974      32 -75.3789      33 -75.2784      34 -75.7806      35 -75.1621
      36 -74.4695      37 -75.3863      38 -75.3851      39 -74.5970      40 -75.1533
      41 -75.7587      42 -75.4265      43 -75.3454      44 -75.8177      45 -75.1661
      46 -74.4760      47 -75.3864      48 -75.3903      49 -74.4766      50 -75.1533
      51 -75.3765      52 -75.3140      53 -75.7789      54 -75.1565      55 -74.5097
      56 -75.3933      57 -75.3868      58 -74.4759      59 -75.1591      60 -39.8306
      61 -39.8472      62 -39.8139      63 -39.8457      64 -39.8148      65 -39.8172
      66 -39.8108      67 -39.8831      68 -39.8109      69 -39.7828      70 -39.8299
      71 -39.7868      72 -40.4228      73 -40.4192      74 -40.4236      75 -40.4285
      76 -40.4142      77 -40.4299      78 -40.4166      79 -40.4220      80 -40.4021
      81 -40.4366      82 -40.4137      83 -40.4198      84 -43.3481      85 -43.2581
      86 -43.0754      87 -43.3333      88 -43.3462      89 -43.0372      90 -43.0755
      91 -43.4139      92 -43.3710      93 -43.0203      94 -43.0518      95 -43.4073
      96 -43.3852      97 -43.0214      98 -43.0332      99 -43.4037     100 -43.5763
     101 -43.0367     102 -43.2159     103 -43.4129     104 -43.5784     105 -43.2571
     106 -43.2134     107 -43.3317     108 -40.7895     109 -40.7410     110 -40.7907
     111 -40.8148     112 -40.7313     113 -40.8370     114 -40.7737     115 -40.8332
     116 -40.7960     117 -40.8193     118 -40.7985     119 -40.7430
```

Here p = −2.073, and C = −0.065 V with a scatter of 0.034 V, so the correction is −0.141 − 0.3332 × (−0.073)² + 0.3332 × (−1.073)² − (−1.073)(−0.065) − (−1)(0.046) = +0.217 eV. Charge +1 then relaxes by (−1513.7743 + (0.217)) − (−1513.9896 + (−0.043)) = 0.48 eV.

The level is the difference of the two formation energies, 1.75 − (0.22) = 1.52 eV above the valence band. Between the two relaxed structures the atoms move by ΔQ = √(Σ m Δr²) = 2.73 amu^½ Å, and the furthest by 0.14 Å. Charge +1 is never the lowest, so it is metastable. ΔQ counts only the supercell's atoms, so the frequency takes the relaxation energies E′ before any correction, 0.247 eV at charge +2 and 0.215 eV at +1. Taking that one coordinate as harmonic, ħω = ħ√(2E′)/ΔQ is then 16.7 and 15.5 meV. The Huang–Rhys factors, the corrected energies over those, are 33.6 and 30.6. An emission band's width is √(8 ln 2) S_g ħω_g √(coth(ħω_e/2kT)/S_e), where g is the state that it ends in and e the one that it starts from.

| The carrier comes from or goes to the | Zero-phonon line (eV) | Absorption (eV) | Emission (eV) | Width at 300 K (eV) |
|---|---|---|---|---|
| conduction band | 1.87 − 1.52 = 0.35 | 0.35 + 0.56 = 0.91 ± 0.08 | 0.35 − 0.48 = −0.13 ± 0.10 (so no light) |  |
| valence band | 1.52 | 1.52 + 0.48 = 2.00 ± 0.10 | 1.52 − 0.56 = 0.96 ± 0.08 | 0.44 |

### The O vacancy (+1/0)

Among the native defects, the two relaxed states gave these values.

| State | E_defect − E_perfect (eV) | Far atoms' constant (V) | E_corr (eV) | E_f against the pure elements, at E_F = 0 (eV) |
|---|---|---|---|---|
| O vacancy at +1 | 6.262 | 0.031 | −0.043 | 1.75 |
| O vacancy at 0 | 8.907 | 0.000 | 0.000 | 3.23 |

At charge +1, with the atoms of charge 0, VASP ended with these iterations and levels, in eV.

```
       N       E                     dE             d eps       ncg     rms          rms(c)
...
DAV:  16    -0.151375075999E+04    0.24768E-02   -0.87143E-02  2448   0.615E-01    0.332E-01
DAV:  17    -0.151374902116E+04    0.17388E-02   -0.13168E-02  2336   0.286E-01    0.264E-01
DAV:  18    -0.151374593790E+04    0.30833E-02   -0.47548E-03  2152   0.421E-01    0.164E-01
DAV:  19    -0.151374529278E+04    0.64512E-03   -0.12719E-02  2368   0.335E-01    0.899E-02
DAV:  20    -0.151374562872E+04   -0.33594E-03   -0.59201E-03  1928   0.160E-01    0.172E-01
DAV:  21    -0.151374554017E+04    0.88553E-04   -0.20477E-04  1008   0.398E-02
   1 F= -.15137455E+04 E0= -.15137455E+04  d E =-.274330E-20  mag=     1.0000

  free  energy   TOTEN  =     -1513.74554017 eV
  energy  without entropy=    -1513.74554017  energy(sigma->0) =    -1513.74554017

 spin component 1
 k-point     1 :       0.2720    0.2700   -0.4580
  band No.  band energies     occupation
    460       1.6691      1.00000
    461       1.7180      1.00000
    462       1.8044      1.00000
    463       1.8108      1.00000
    464       1.9783      1.00000
    465       2.0206      1.00000
    466       3.5275      0.00000
    467       4.1221      0.00000
    468       4.4820      0.00000
    469       4.7299      0.00000
    470       4.8626      0.00000
    471       5.2058      0.00000
 spin component 2
 k-point     1 :       0.2720    0.2700   -0.4580
  band No.  band energies     occupation
    459       1.6570      1.00000
    460       1.6713      1.00000
    461       1.7259      1.00000
    462       1.8072      1.00000
    463       1.8137      1.00000
    464       2.0210      1.00000
    465       2.3185      0.00000
    466       3.6221      0.00000
    467       4.2026      0.00000
    468       4.5670      0.00000
    469       4.8188      0.00000
    470       4.9285      0.00000
```

This single point took 9 min of wall time on 16 CPU cores. Its potentials at the atoms were these, and are compared with those of the old charge's relaxed cell. Its atoms are O 1 to 59, Mg 60 to 71, Zn 72 to 83, Cd 84 to 107 and Ba 108 to 119.

```
       1 -75.9571       2 -75.8578       3 -75.4048       4 -76.1787       5 -74.8794
       6 -74.4055       7 -75.0995       8 -75.0676       9 -74.4905      10 -74.9380
      11 -75.9924      12 -75.4725      13 -75.4183      14 -75.9192      15 -74.8756
      16 -74.3678      17 -75.0858      18 -75.0607      19 -74.4918      20 -74.9346
      21 -76.0394      22 -75.4756      23 -75.4066      24 -75.9181      25 -74.8743
      26 -74.3682      27 -75.0937      28 -75.0626      29 -74.4665      30 -74.9311
      31 -75.9603      32 -75.8512      33 -75.4067      34 -76.1704      35 -74.8790
      36 -74.3682      37 -75.1042      38 -75.0648      39 -74.5755      40 -74.9532
      41 -76.0424      42 -75.8598      43 -75.4084      44 -76.1812      45 -74.8757
      46 -74.3675      47 -75.0945      48 -75.0604      49 -74.5225      50 -74.9364
      51 -75.8531      52 -75.6270      53 -76.1642      54 -74.8748      55 -74.4066
      56 -75.0975      57 -75.0713      58 -74.5266      59 -74.9494      60 -39.5582
      61 -39.6044      62 -39.5466      63 -39.6032      64 -39.5473      65 -39.5936
      66 -39.5481      67 -39.6473      68 -39.5480      69 -39.6413      70 -39.5584
      71 -39.6451      72 -40.0971      73 -40.1322      74 -40.0894      75 -40.1177
      76 -40.0961      77 -40.1246      78 -40.1005      79 -40.1294      80 -40.0963
      81 -40.1168      82 -40.1017      83 -40.1325      84 -43.5802      85 -44.0822
      86 -43.2676      87 -43.5291      88 -43.5819      89 -43.3315      90 -43.2689
      91 -43.4916      92 -43.5234      93 -43.3602      94 -43.2879      95 -43.4798
      96 -43.6666      97 -43.3618      98 -43.2978      99 -43.4834     100 -44.2197
     101 -43.3335     102 -43.7681     103 -43.4919     104 -44.2186     105 -44.0826
     106 -43.7652     107 -43.5284     108 -40.6506     109 -40.8152     110 -40.6493
     111 -40.7702     112 -40.6387     113 -40.7686     114 -40.6427     115 -40.7651
     116 -40.6816     117 -40.7664     118 -40.6817     119 -40.8140
```

Here p = 0.000, and C = 0.066 V with a scatter of 0.030 V, so the correction is 0.000 − 0.3332 × (0.000)² + 0.3332 × (1.000)² − (1.000)(0.066) − (+1)(0.000) = +0.267 eV. Charge +1 then relaxes by (−1513.7455 + (0.267)) − (−1513.9896 + (−0.043)) = 0.55 eV.

At charge 0, with the atoms of charge +1, VASP ended with these iterations and levels, in eV.

```
       N       E                     dE             d eps       ncg     rms          rms(c)
...
DAV:   3    -0.151114675314E+04   -0.13611E-01   -0.10172E+00  1232   0.229E+00    0.211E+00
DAV:   4    -0.151113611380E+04    0.10639E-01   -0.31109E-01  1200   0.120E+00    0.103E+00
DAV:   5    -0.151113283689E+04    0.32769E-02   -0.60331E-02  1064   0.541E-01    0.512E-01
DAV:   6    -0.151113334931E+04   -0.51243E-03   -0.21134E-02  1248   0.397E-01    0.184E-01
DAV:   7    -0.151113331956E+04    0.29747E-04   -0.55764E-03  1048   0.207E-01    0.129E-01
DAV:   8    -0.151113331081E+04    0.87522E-05   -0.80501E-04   664   0.964E-02
   1 F= -.15111333E+04 E0= -.15111333E+04  d E =-.212761E-25

  free  energy   TOTEN  =     -1511.13331081 eV
  energy  without entropy=    -1511.13331081  energy(sigma->0) =    -1511.13331081

 k-point     1 :       0.2720    0.2700   -0.4580
  band No.  band energies     occupation
    460       1.5713      2.00000
    461       1.6421      2.00000
    462       1.6909      2.00000
    463       1.7964      2.00000
    464       1.8509      2.00000
    465       2.9149      2.00000
    466       4.0239      0.00000
    467       4.4762      0.00000
    468       5.0110      0.00000
    469       5.1642      0.00000
    470       5.2951      0.00000
    471       5.4659      0.00000
```

This single point took 3 min of wall time on 16 CPU cores. Its potentials at the atoms were these, and are compared with those of the old charge's relaxed cell. Its atoms are O 1 to 59, Mg 60 to 71, Zn 72 to 83, Cd 84 to 107 and Ba 108 to 119.

```
       1 -75.5477       2 -75.2760       3 -75.2052       4 -75.7306       5 -75.2430
       6 -74.5012       7 -75.4639       8 -75.4812       9 -74.4325      10 -75.2137
      11 -75.6480      12 -75.1631      13 -75.2427      14 -75.6704      15 -75.2432
      16 -74.4971      17 -75.4615      18 -75.4790      19 -74.4295      20 -75.2293
      21 -75.6129      22 -75.1649      23 -75.2896      24 -75.6712      25 -75.2428
      26 -74.5003      27 -75.4623      28 -75.4779      29 -74.4406      30 -75.2350
      31 -75.5471      32 -75.2355      33 -75.2056      34 -75.6914      35 -75.2451
      36 -74.5008      37 -75.4646      38 -75.4783      39 -74.4733      40 -75.2233
      41 -75.6132      42 -75.2751      43 -75.2886      44 -75.7310      45 -75.2462
      46 -74.4972      47 -75.4632      48 -75.4784      49 -74.3905      50 -75.2147
      51 -75.2340      52 -75.1920      53 -75.6915      54 -75.2449      55 -74.5008
      56 -75.4712      57 -75.4833      58 -74.3895      59 -75.2211      60 -39.9195
      61 -39.8872      62 -39.9151      63 -39.8846      64 -39.9164      65 -39.8875
      66 -39.9156      67 -39.9213      68 -39.9132      69 -39.8699      70 -39.9191
      71 -39.8730      72 -40.5156      73 -40.5127      74 -40.5130      75 -40.5015
      76 -40.5102      77 -40.5049      78 -40.5153      79 -40.5042      80 -40.5108
      81 -40.5039      82 -40.5195      83 -40.5110      84 -43.2522      85 -43.2114
      86 -43.0032      87 -43.3162      88 -43.2494      89 -42.9847      90 -43.0037
      91 -43.3814      92 -43.2856      93 -42.9834      94 -43.0350      95 -43.3740
      96 -43.2520      97 -42.9838      98 -42.9625      99 -43.3738     100 -43.4718
     101 -42.9845     102 -43.1689     103 -43.3810     104 -43.4718     105 -43.2119
     106 -43.1672     107 -43.3153     108 -40.8412     109 -40.7505     110 -40.8415
     111 -40.7964     112 -40.8303     113 -40.8025     114 -40.8255     115 -40.7979
     116 -40.8437     117 -40.7992     118 -40.8460     119 -40.7479
```

Here p = −1.037, and C = −0.070 V with a scatter of 0.037 V, so the correction is −0.043 − 0.3332 × (−0.037)² + 0.3332 × (−1.037)² − (−1.037)(−0.070) − (−1)(0.031) = +0.272 eV. Charge 0 then relaxes by (−1511.1333 + (0.272)) − (−1511.3450 + (0.000)) = 0.48 eV.

The level is the difference of the two formation energies, 3.23 − (1.75) = 1.48 eV above the valence band. Between the two relaxed structures the atoms move by ΔQ = √(Σ m Δr²) = 2.68 amu^½ Å, and the furthest by 0.14 Å. Charge +1 is never the lowest, so it is metastable. ΔQ counts only the supercell's atoms, so the frequency takes the relaxation energies E′ before any correction, 0.244 eV at charge +1 and 0.212 eV at 0. Taking that one coordinate as harmonic, ħω = ħ√(2E′)/ΔQ is then 16.9 and 15.7 meV. The Huang–Rhys factors, the corrected energies over those, are 32.9 and 30.8. An emission band's width is √(8 ln 2) S_g ħω_g √(coth(ħω_e/2kT)/S_e), where g is the state that it ends in and e the one that it starts from.

| The carrier comes from or goes to the | Zero-phonon line (eV) | Absorption (eV) | Emission (eV) | Width at 300 K (eV) |
|---|---|---|---|---|
| conduction band | 1.87 − 1.48 = 0.39 | 0.39 + 0.55 = 0.94 ± 0.07 | 0.39 − 0.48 = −0.10 ± 0.09 (so no light) |  |
| valence band | 1.48 | 1.48 + 0.48 = 1.97 ± 0.09 | 1.48 − 0.55 = 0.93 ± 0.07 | 0.43 |

### The Zn vacancy (−1/−2)

Among the native defects, the two relaxed states gave these values.

| State | E_defect − E_perfect (eV) | Far atoms' constant (V) | E_corr (eV) | E_f against the pure elements, at E_F = 0 (eV) |
|---|---|---|---|---|
| Zn vacancy at −1 | 15.362 | 0.060 | 0.048 | 5.64 |
| Zn vacancy at −2 | 17.334 | 0.044 | 0.040 | 6.40 |

At charge −1, with the atoms of charge −2, VASP ended with these iterations and levels, in eV.

```
       N       E                     dE             d eps       ncg     rms          rms(c)
...
DAV:  15    -0.150480553201E+04   -0.46012E-03   -0.11209E-01  2336   0.732E-01    0.109E+00
DAV:  16    -0.150480007313E+04    0.54589E-02   -0.52674E-02  2544   0.711E-01    0.489E-01
DAV:  17    -0.150479918548E+04    0.88764E-03   -0.14064E-02  2400   0.325E-01    0.286E-01
DAV:  18    -0.150479836738E+04    0.81810E-03   -0.30262E-03  2048   0.149E-01    0.166E-01
DAV:  19    -0.150479797135E+04    0.39604E-03   -0.24674E-03  2080   0.119E-01    0.779E-02
DAV:  20    -0.150479796976E+04    0.15828E-05   -0.64086E-04  1136   0.599E-02
   1 F= -.15047980E+04 E0= -.15047957E+04  d E =-.447755E-02  mag=     1.0000

  free  energy   TOTEN  =     -1504.79796976 eV
  energy  without entropy=    -1504.79349221  energy(sigma->0) =    -1504.79573099

 spin component 1
 k-point     1 :       0.2720    0.2700   -0.4580
  band No.  band energies     occupation
    458       1.5118      1.00000
    459       1.5681      1.00000
    460       1.6594      1.00000
    461       1.6683      1.00000
    462       1.6810      1.00000
    463       1.7540      1.00000
    464       3.3765      0.00000
    465       4.5041      0.00000
    466       4.9380      0.00000
    467       5.0032      0.00000
    468       5.4597      0.00000
    469       5.5410      0.00000
 spin component 2
 k-point     1 :       0.2720    0.2700   -0.4580
  band No.  band energies     occupation
    457       1.5563      1.00000
    458       1.5897      1.00000
    459       1.6293      1.00000
    460       1.6810      1.00000
    461       1.6891      1.00000
    462       1.7738      0.91303
    463       1.8122      0.08697
    464       3.3826      0.00000
    465       4.5096      0.00000
    466       4.9430      0.00000
    467       5.0154      0.00000
    468       5.4613      0.00000
```

This single point took 8 min of wall time on 16 CPU cores. Its potentials at the atoms were these, and are compared with those of the old charge's relaxed cell. Its atoms are O 1 to 60, Mg 61 to 72, Zn 73 to 83, Cd 84 to 107 and Ba 108 to 119.

```
       1 -75.8408       2 -75.3635       3 -75.3660       4 -75.8559       5 -74.9969
       6 -74.4979       7 -75.3156       8 -75.4035       9 -74.5795      10 -75.1787
      11 -75.8408      12 -75.3888      13 -75.3722      14 -75.8437      15 -75.0488
      16 -74.5048      17 -75.4790      18 -75.5094      19 -74.5742      20 -75.1583
      21 -75.8704      22 -75.3870      23 -75.3610      24 -75.8501      25 -74.6003
      26 -74.4885      27 -75.4809      28 -75.4737      29 -74.5339      30 -75.1701
      31 -75.8440      32 -75.3690      33 -75.3671      34 -75.8476      35 -75.0861
      36 -74.5347      37 -75.2894      38 -75.4775      39 -74.5738      40 -75.1106
      41 -75.8598      42 -75.3657      43 -75.3683      44 -75.8456      45 -75.1666
      46 -74.5385      47 -75.4778      48 -75.5141      49 -74.5845      50 -75.1703
      51 -75.8671      52 -75.3740      53 -75.3671      54 -75.8572      55 -74.6337
      56 -74.5137      57 -75.1266      58 -75.4164      59 -74.5869      60 -75.1327
      61 -39.8177      62 -39.8669      63 -39.7982      64 -39.8791      65 -39.8076
      66 -39.7886      67 -39.8462      68 -39.8448      69 -39.8321      70 -39.7508
      71 -39.8178      72 -39.7520      73 -40.4159      74 -40.4626      75 -40.5261
      76 -40.5177      77 -40.4446      78 -40.4474      79 -40.4471      80 -40.4419
      81 -40.4643      82 -40.5228      83 -40.4845      84 -43.5032      85 -43.2038
      86 -43.2083      87 -43.4869      88 -43.5028      89 -43.2235      90 -43.2153
      91 -43.4943      92 -43.4815      93 -43.2237      94 -43.1914      95 -43.4825
      96 -43.5040      97 -43.2409      98 -43.1948      99 -43.5079     100 -43.4656
     101 -43.2425     102 -43.2030     103 -43.5120     104 -43.4690     105 -43.2049
     106 -43.1912     107 -43.4944     108 -40.7540     109 -40.8816     110 -40.7756
     111 -40.8436     112 -40.6072     113 -40.8741     114 -40.7575     115 -40.8759
     116 -40.6259     117 -40.8543     118 -40.7278     119 -40.8777
```

Here p = 2.073, and C = 0.111 V with a scatter of 0.056 V, so the correction is 0.040 − 0.3332 × (0.073)² + 0.3332 × (1.073)² − (1.073)(0.111) − (+1)(0.044) = +0.258 eV. Charge −1 then relaxes by (−1504.7957 + (0.258)) − (−1504.8899 + (0.048)) = 0.30 eV. At these atoms the hole is spread widely enough to count as a band's, so the defect's own relaxation energy may be larger than this.

At charge −2, with the atoms of charge −1, VASP ended with these iterations and levels, in eV.

```
       N       E                     dE             d eps       ncg     rms          rms(c)
...
DAV:   3    -0.150274505410E+04    0.35947E-02   -0.87505E-01  1176   0.301E+00    0.202E+00
DAV:   4    -0.150274275053E+04    0.23036E-02   -0.30817E-01  1216   0.161E+00    0.945E-01
DAV:   5    -0.150273953336E+04    0.32172E-02   -0.67177E-02  1184   0.843E-01    0.518E-01
DAV:   6    -0.150273952720E+04    0.61565E-05   -0.21707E-02  1184   0.517E-01    0.213E-01
DAV:   7    -0.150273972949E+04   -0.20229E-03   -0.67091E-03  1048   0.230E-01    0.178E-01
DAV:   8    -0.150273963898E+04    0.90519E-04   -0.13532E-03   800   0.125E-01
   1 F= -.15027396E+04 E0= -.15027396E+04  d E =-.452948E-34

  free  energy   TOTEN  =     -1502.73963898 eV
  energy  without entropy=    -1502.73963898  energy(sigma->0) =    -1502.73963898

 k-point     1 :       0.2720    0.2700   -0.4580
  band No.  band energies     occupation
    458       1.8441      2.00000
    459       1.8871      2.00000
    460       1.9948      2.00000
    461       2.0197      2.00000
    462       2.1519      2.00000
    463       2.4082      2.00000
    464       3.1273      0.00000
    465       4.3483      0.00000
    466       4.6518      0.00000
    467       4.7206      0.00000
    468       5.2368      0.00000
    469       5.2895      0.00000
```

This single point took 3 min of wall time on 16 CPU cores. Its potentials at the atoms were these, and are compared with those of the old charge's relaxed cell. Its atoms are O 1 to 60, Mg 61 to 72, Zn 73 to 83, Cd 84 to 107 and Ba 108 to 119.

```
       1 -76.1737       2 -75.6649       3 -75.5498       4 -76.1428       5 -74.2804
       6 -74.4721       7 -74.8704       8 -74.7761       9 -74.7391      10 -74.9898
      11 -76.1703      12 -75.6777      13 -75.5830      14 -76.1408      15 -74.6329
      16 -74.4992      17 -75.1656      18 -74.9570      19 -74.7205      20 -74.9482
      21 -76.1996      22 -75.6840      23 -75.5614      24 -76.1387      25 -74.0316
      26 -74.4396      27 -75.1106      28 -74.7544      29 -74.6961      30 -74.9732
      31 -76.1697      32 -75.6614      33 -75.5701      34 -76.1375      35 -74.4838
      36 -74.5337      37 -74.6717      38 -74.6912      39 -74.6924      40 -74.8065
      41 -76.1879      42 -75.6556      43 -75.5800      44 -76.1404      45 -74.7740
      46 -74.5597      47 -75.0998      48 -74.9724      49 -74.7283      50 -74.9399
      51 -76.1944      52 -75.6604      53 -75.5625      54 -76.1427      55 -74.0765
      56 -74.4836      57 -74.6398      58 -74.4992      59 -74.7257      60 -74.7973
      61 -39.3473      62 -39.7187      63 -39.4271      64 -39.6900      65 -39.2498
      66 -39.6504      67 -39.4855      68 -39.5771      69 -39.4973      70 -39.5833
      71 -39.4102      72 -39.5642      73 -39.6844      74 -39.9835      75 -39.9529
      76 -40.1865      77 -39.8052      78 -39.9973      79 -39.4910      80 -39.9625
      81 -39.8618      82 -40.1985      83 -39.8810      84 -43.8191      85 -43.5587
      86 -43.5340      87 -43.6944      88 -43.8077      89 -43.5834      90 -43.5493
      91 -43.7068      92 -43.7929      93 -43.5804      94 -43.5252      95 -43.6770
      96 -43.7976      97 -43.5995      98 -43.5208      99 -43.7245     100 -43.7716
     101 -43.5987     102 -43.5367     103 -43.7352     104 -43.7780     105 -43.5617
     106 -43.5167     107 -43.7010     108 -40.7170     109 -41.0159     110 -40.7791
     111 -41.0176     112 -40.6488     113 -41.0236     114 -40.7256     115 -41.0447
     116 -40.6492     117 -41.0179     118 -40.6556     119 -41.0116
```

Here p = 1.037, and C = −0.052 V with a scatter of 0.080 V, so the correction is 0.048 − 0.3332 × (0.037)² + 0.3332 × (−0.963)² − (−0.963)(−0.052) − (−1)(0.060) = +0.367 eV. Charge −2 then relaxes by (−1502.7396 + (0.367)) − (−1502.9173 + (0.040)) = 0.50 eV.

The level is the difference of the two formation energies, 6.40 − (5.64) = 0.76 eV above the valence band. A carrier spread out at the other charge's atoms, so the marked energies may be only bounds, with no band shape.

| The carrier comes from or goes to the | Zero-phonon line (eV) | Absorption (eV) | Emission (eV) | Width at 300 K (eV) |
|---|---|---|---|---|
| conduction band | 1.87 − 0.76 = 1.11 | 1.11 + 0.30 = 1.41 ± 0.10 or more | 1.11 − 0.50 = 0.60 ± 0.11 |  |
| valence band | 0.76 | 0.76 + 0.50 = 1.27 ± 0.11 | 0.76 − 0.30 = 0.46 ± 0.10 or less |  |

### The Mg vacancy (−1/−2)

Among the native defects, the two relaxed states gave these values.

| State | E_defect − E_perfect (eV) | Far atoms' constant (V) | E_corr (eV) | E_f against the pure elements, at E_F = 0 (eV) |
|---|---|---|---|---|
| Mg vacancy at −1 | 13.986 | 0.095 | 0.082 | 8.84 |
| Mg vacancy at −2 | 15.959 | 0.072 | 0.096 | 9.62 |

At charge −1, with the atoms of charge −2, VASP ended with these iterations and levels, in eV.

```
       N       E                     dE             d eps       ncg     rms          rms(c)
...
DAV:  16    -0.150620780849E+04   -0.81224E-02   -0.55574E-02  2424   0.432E-01    0.212E+00
DAV:  17    -0.150619957681E+04    0.82317E-02   -0.50079E-02  2576   0.580E-01    0.101E+00
DAV:  18    -0.150620031105E+04   -0.73425E-03   -0.29873E-02  2328   0.329E-01    0.429E-01
DAV:  19    -0.150620031386E+04   -0.28095E-05   -0.48733E-03  2312   0.178E-01    0.298E-01
DAV:  20    -0.150619992827E+04    0.38559E-03   -0.28711E-03  2080   0.123E-01    0.175E-01
DAV:  21    -0.150619979456E+04    0.13371E-03   -0.22117E-03  1608   0.103E-01
   1 F= -.15061998E+04 E0= -.15061962E+04  d E =-.714666E-02  mag=    -1.0034

  free  energy   TOTEN  =     -1506.19979456 eV
  energy  without entropy=    -1506.19264790  energy(sigma->0) =    -1506.19622123

 spin component 1
 k-point     1 :       0.2720    0.2700   -0.4580
  band No.  band energies     occupation
    462       1.5804      1.00000
    463       1.6041      1.00000
    464       1.6344      1.00000
    465       1.6575      1.00000
    466       1.7048      1.00000
    467       1.8173      0.83040
    468       1.8443      0.16960
    469       3.3707      0.00000
    470       4.4874      0.00000
    471       4.9222      0.00000
    472       4.9923      0.00000
    473       5.4452      0.00000
 spin component 2
 k-point     1 :       0.2720    0.2700   -0.4580
  band No.  band energies     occupation
    463       1.5461      1.00000
    464       1.5852      1.00000
    465       1.6175      1.00000
    466       1.6618      1.00000
    467       1.7033      1.00000
    468       1.7417      1.00000
    469       3.3579      0.00000
    470       4.4794      0.00000
    471       4.9126      0.00000
    472       4.9777      0.00000
    473       5.4433      0.00000
    474       5.5324      0.00000
```

This single point took 7 min of wall time on 16 CPU cores. Its potentials at the atoms were these, and are compared with those of the old charge's relaxed cell. Its atoms are O 1 to 60, Mg 61 to 71, Zn 72 to 83, Cd 84 to 107 and Ba 108 to 119.

```
       1 -75.8854       2 -75.3775       3 -75.4678       4 -75.8845       5 -75.0915
       6 -74.4734       7 -75.3549       8 -75.3230       9 -74.5633      10 -75.2090
      11 -75.8935      12 -75.3775      13 -75.4445      14 -75.8893      15 -75.0678
      16 -74.5255      17 -75.5151      18 -75.3713      19 -74.5805      20 -75.2215
      21 -75.8942      22 -75.4111      23 -75.4424      24 -75.9096      25 -75.1172
      26 -74.5897      27 -75.3397      28 -75.5354      29 -74.5658      30 -75.1503
      31 -75.8777      32 -75.3584      33 -75.4841      34 -75.9191      35 -74.9825
      36 -74.4745      37 -75.4238      38 -75.2867      39 -74.5622      40 -75.2065
      41 -75.8877      42 -75.3922      43 -75.4702      44 -75.9714      45 -75.0910
      46 -74.5864      47 -75.4513      48 -75.1103      49 -74.5709      50 -75.3092
      51 -75.8778      52 -75.3888      53 -75.4810      54 -75.9719      55 -74.9877
      56 -74.4101      57 -75.5019      58 -75.1646      59 -74.5608      60 -75.1432
      61 -39.5140      62 -39.9145      63 -39.8304      64 -39.9363      65 -39.7066
      66 -39.8828      67 -39.5448      68 -39.8766      69 -39.6956      70 -39.9267
      71 -39.8848      72 -40.4782      73 -40.4686      74 -40.4176      75 -40.4934
      76 -40.5270      77 -40.4530      78 -40.5318      79 -40.4386      80 -40.4683
      81 -40.4640      82 -40.4373      83 -40.4445      84 -43.5060      85 -43.2560
      86 -43.2644      87 -43.5349      88 -43.4976      89 -43.2432      90 -43.2714
      91 -43.5309      92 -43.4999      93 -43.2320      94 -43.2691      95 -43.5934
      96 -43.4991      97 -43.2591      98 -43.2697      99 -43.5347     100 -43.4988
     101 -43.2383     102 -43.2697     103 -43.5964     104 -43.4977     105 -43.2827
     106 -43.2683     107 -43.4952     108 -40.8043     109 -40.8423     110 -40.8003
     111 -40.8569     112 -40.8316     113 -40.8387     114 -40.8319     115 -40.8722
     116 -40.8151     117 -40.8305     118 -40.8104     119 -40.8385
```

Here p = 2.073, and C = 0.116 V with a scatter of 0.059 V, so the correction is 0.096 − 0.3332 × (0.073)² + 0.3332 × (1.073)² − (1.073)(0.116) − (+1)(0.072) = +0.281 eV. Charge −1 then relaxes by (−1506.1962 + (0.281)) − (−1506.2659 + (0.082)) = 0.27 eV. At these atoms the hole is spread widely enough to count as a band's, so the defect's own relaxation energy may be larger than this.

At charge −2, with the atoms of charge −1, VASP ended with these iterations and levels, in eV.

```
       N       E                     dE             d eps       ncg     rms          rms(c)
...
DAV:   3    -0.150416354787E+04    0.71416E-02   -0.92960E-01  1192   0.306E+00    0.207E+00
DAV:   4    -0.150416207998E+04    0.14679E-02   -0.32462E-01  1224   0.163E+00    0.961E-01
DAV:   5    -0.150415866522E+04    0.34148E-02   -0.72099E-02  1200   0.874E-01    0.535E-01
DAV:   6    -0.150415860620E+04    0.59022E-04   -0.22500E-02  1200   0.542E-01    0.219E-01
DAV:   7    -0.150415879217E+04   -0.18598E-03   -0.69111E-03  1064   0.233E-01    0.181E-01
DAV:   8    -0.150415871301E+04    0.79161E-04   -0.15862E-03   912   0.124E-01
   1 F= -.15041587E+04 E0= -.15041587E+04  d E =-.288750E-20

  free  energy   TOTEN  =     -1504.15871301 eV
  energy  without entropy=    -1504.15871301  energy(sigma->0) =    -1504.15871301

 k-point     1 :       0.2720    0.2700   -0.4580
  band No.  band energies     occupation
    463       1.8089      2.00000
    464       1.8778      2.00000
    465       1.9675      2.00000
    466       2.0226      2.00000
    467       2.0941      2.00000
    468       2.3950      2.00000
    469       3.1851      0.00000
    470       4.3786      0.00000
    471       4.7051      0.00000
    472       4.7725      0.00000
    473       5.1738      0.00000
    474       5.3253      0.00000
```

This single point took 3 min of wall time on 16 CPU cores. Its potentials at the atoms were these, and are compared with those of the old charge's relaxed cell. Its atoms are O 1 to 60, Mg 61 to 71, Zn 72 to 83, Cd 84 to 107 and Ba 108 to 119.

```
       1 -76.1683       2 -75.6935       3 -75.5078       4 -76.0485       5 -74.4950
       6 -74.2911       7 -75.1818       8 -74.8512       9 -74.8256      10 -75.1732
      11 -76.1730      12 -75.6889      13 -75.5244      14 -76.0506      15 -74.7412
      16 -74.4446      17 -75.2988      18 -74.8150      19 -74.8150      20 -75.1235
      21 -76.1742      22 -75.7310      23 -75.5274      24 -76.0941      25 -74.6105
      26 -74.4430      27 -75.1360      28 -75.0387      29 -74.8168      30 -75.1471
      31 -76.1518      32 -75.6724      33 -75.3638      34 -76.0281      35 -74.2694
      36 -74.2663      37 -75.0190      38 -74.4407      39 -74.7947      40 -75.1193
      41 -76.1699      42 -75.7024      43 -75.5065      44 -76.1031      45 -74.6449
      46 -74.4826      47 -75.2433      48 -74.6686      49 -74.8122      50 -75.2145
      51 -76.1541      52 -75.6987      53 -75.3732      54 -76.1037      55 -74.5464
      56 -74.0380      57 -75.2546      58 -74.3944      59 -74.8045      60 -75.0706
      61 -39.0678      62 -39.9407      63 -39.5257      64 -39.8854      65 -39.2625
      66 -39.8926      67 -39.0667      68 -39.8412      69 -39.4321      70 -39.9167
      71 -39.8853      72 -39.9937      73 -40.2733      74 -39.9221      75 -40.2812
      76 -39.9664      77 -40.2807      78 -39.6039      79 -40.1059      80 -39.9358
      81 -40.2932      82 -39.9176      83 -40.1224      84 -43.8472      85 -43.5449
      86 -43.4880      87 -43.5027      88 -43.8312      89 -43.5358      90 -43.4611
      91 -43.6233      92 -43.8408      93 -43.5240      94 -43.4918      95 -43.6500
      96 -43.8306      97 -43.5441      98 -43.4479      99 -43.4866     100 -43.8321
     101 -43.5267     102 -43.4531     103 -43.6604     104 -43.8335     105 -43.5666
     106 -43.4626     107 -43.3145     108 -40.7269     109 -41.1054     110 -40.6410
     111 -41.1228     112 -40.7646     113 -41.1061     114 -40.6414     115 -41.1242
     116 -40.6661     117 -41.0977     118 -40.6852     119 -41.0906
```

Here p = 1.037, and C = −0.076 V with a scatter of 0.081 V, so the correction is 0.082 − 0.3332 × (0.037)² + 0.3332 × (−0.963)² − (−0.963)(−0.076) − (−1)(0.095) = +0.412 eV. Charge −2 then relaxes by (−1504.1587 + (0.412)) − (−1504.2922 + (0.096)) = 0.45 eV.

The level is the difference of the two formation energies, 9.62 − (8.84) = 0.78 eV above the valence band. A carrier spread out at the other charge's atoms, so the marked energies may be only bounds, with no band shape.

| The carrier comes from or goes to the | Zero-phonon line (eV) | Absorption (eV) | Emission (eV) | Width at 300 K (eV) |
|---|---|---|---|---|
| conduction band | 1.87 − 0.78 = 1.09 | 1.09 + 0.27 = 1.35 ± 0.10 or more | 1.09 − 0.45 = 0.64 ± 0.11 |  |
| valence band | 0.78 | 0.78 + 0.45 = 1.23 ± 0.11 | 0.78 − 0.27 = 0.52 ± 0.10 or less |  |

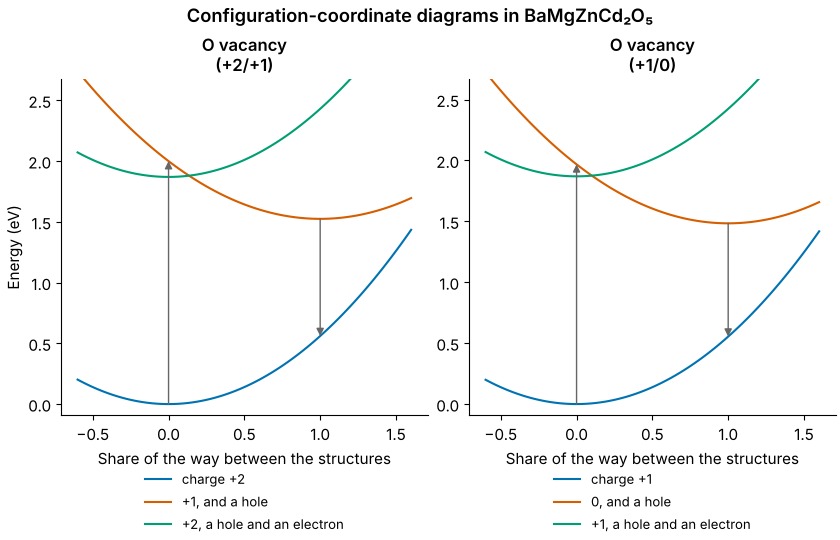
For two transitions that have a band shape, each charge state's energy along the straight line between the two relaxed structures, drawn as a parabola through its two calculated points. The arrow up is absorption of an electron from the valence band into the defect, and any arrow down is emission as a hole is caught. The green curve is the blue one raised by the gap.

### Limits

Only two points fix each parabola, so a large change of structure is described roughly. No transition's strength was calculated, nor the rate at which it would pass without light, so these are where bands would lie and not how bright they would be. An absorption above the gap would be hidden by the crystal's own. The error bars leave out the cell's size and the functional. The Mg vacancy (0/−1) is left out, as one of the two states has partly filled orbitals.
